# Simulated properties of MnAsTe4F, polymorph S40

The nominal charges in MnAsTe4F are Mn +4, As +5, Te -2 and F -1. A structure search gave the polymorphs and their orderings their names. “The learned potential” is the interatomic potential of that search. These logs supplement a report on the compound, whose other calculations supply the inputs that aren't derived here.

S40, an ordered state, as relaxed in r²SCAN+rVV10 with no U, in fractional coordinates:
P1; a 4.128, b 9.729, c 18.461, α 94.8, β 91.8, γ 90.3
Mn 0.276 0.699 0.677
Mn 0.802 0.747 0.824
Mn 0.148 0.249 0.166
Mn 0.667 0.255 0.313
Te 0.164 0.805 0.962
Te 0.781 0.447 0.823
Te 0.291 0.410 0.671
Te 0.722 0.016 0.549
Te 0.259 0.991 0.659
Te 0.776 0.631 0.538
Te 0.778 0.036 0.814
Te 0.275 0.381 0.926
Te 0.276 0.306 0.449
Te 0.713 0.953 0.307
Te 0.194 0.957 0.176
Te 0.703 0.597 0.082
Te 0.194 0.566 0.195
Te 0.845 0.214 0.025
Te 0.735 0.544 0.318
Te 0.238 0.913 0.420
As 0.741 0.364 0.567
As 0.239 0.084 0.918
As 0.740 0.872 0.070
As 0.237 0.577 0.432
F 0.783 0.717 0.709
F 0.298 0.729 0.792
F 0.649 0.258 0.196
F 0.163 0.247 0.280
Mn has 6 or 7 Te/F at 2.11–3.36 Å; As has 5 Te at 2.68–3.16 Å; Te–Te contacts of 2.85–3.18 Å.
By those neighbours, the Mn polyhedra share corners and edges with one another and form chains; the As polyhedra share corners and edges with one another and form chains. All the bonds between cations and anions together form isolated groups and sheets.

A calculation below may use another cell or other axes, or relax the structure again.

## Thermal expansion and heat capacity of polymorph S40

The phonons here are calculated in the learned interatomic potential that was used for the structure search.

A harmonic crystal doesn't expand. A real one does because its frequencies change with strain, so that straining it can lower the phonons' free energy at the cost of some elastic energy. Two routes are taken. The first expands to first order about the static structure, which gives every direction. The second finds the least of the free energy over several volumes, which also gives the bulk modulus against temperature, but it keeps the static shape of the cell at each volume. Neither includes the change of frequency that the phonons' own amplitudes bring.

### Polymorph S40

The structure (P1, 28 atoms) was taken from DFT and relaxed again in the learned potential, since phonons need a structure at rest in the forces that are used. Its volume went from 26.375 to 26.032 Å³ per atom, a change of −1.3%, and the furthest that an atom moved within the cell was 0.445 Å. The conventional cell is then a = 4.095, b = 9.710 and c = 18.413 Å, with α = 94.9°, β = 92.3° and γ = 90.0°.

The force constants come from moving each of the 28 atoms of the primitive cell by ±0.02 Å along three axes, in a supercell of 224 atoms whose shortest repeat is 19.0 Å. On a mesh of 18×8×4 wave vectors, which avoids Γ, the frequencies reach 12.27 THz and average 3.82 THz. As interpolated, the lowest is imaginary, at 0.06i THz, and the 0.01% of the modes that are imaginary or under 0.1 THz are left out of every sum.

The softest interpolated modes were calculated again in supercells that hold their wave vectors, which are given in the conventional cell's reciprocal axes.

| q | Atoms in the supercell | Lowest mode as interpolated (THz) | Calculated directly (THz) |
| --- | --- | --- | --- |
| (1/8, 0, −3/8) | 224 | 0.12i | 0.31 |

The mesh's modes are spread as follows, per atom of the crystal. Each mode is divided among the elements by their shares of its kinetic energy.

| Frequency (THz) | All | F | Mn | As | Te |
| --- | --- | --- | --- | --- | --- |
| 0.00 to 0.41 | 0.0180 | 0.0002 | 0.0007 | 0.0034 | 0.0137 |
| 0.41 to 0.82 | 0.0698 | 0.0009 | 0.0030 | 0.0096 | 0.0563 |
| 0.82 to 1.23 | 0.1706 | 0.0018 | 0.0080 | 0.0187 | 0.1421 |
| 1.23 to 1.64 | 0.2464 | 0.0029 | 0.0167 | 0.0272 | 0.1997 |
| 1.64 to 2.05 | 0.2573 | 0.0049 | 0.0239 | 0.0284 | 0.2001 |
| 2.05 to 2.45 | 0.2618 | 0.0055 | 0.0258 | 0.0322 | 0.1982 |
| 2.45 to 2.86 | 0.2841 | 0.0048 | 0.0203 | 0.0345 | 0.2245 |
| 2.86 to 3.27 | 0.2236 | 0.0041 | 0.0229 | 0.0206 | 0.1760 |
| 3.27 to 3.68 | 0.1825 | 0.0047 | 0.0242 | 0.0169 | 0.1367 |
| 3.68 to 4.09 | 0.1549 | 0.0069 | 0.0177 | 0.0213 | 0.1090 |
| 4.09 to 4.50 | 0.1784 | 0.0381 | 0.0297 | 0.0297 | 0.0810 |
| 4.50 to 4.91 | 0.2055 | 0.0492 | 0.0412 | 0.0375 | 0.0776 |
| 4.91 to 5.32 | 0.1801 | 0.0215 | 0.0463 | 0.0579 | 0.0544 |
| 5.32 to 5.73 | 0.1409 | 0.0161 | 0.0204 | 0.0702 | 0.0342 |
| 5.73 to 6.14 | 0.0553 | 0.0099 | 0.0245 | 0.0147 | 0.0062 |
| 6.14 to 6.55 | 0.0474 | 0.0078 | 0.0342 | 0.0035 | 0.0018 |
| 6.55 to 6.96 | 0.0257 | 0.0083 | 0.0162 | 0.0007 | 0.0005 |
| 6.96 to 7.36 | 0.0317 | 0.0103 | 0.0205 | 0.0004 | 0.0004 |
| 7.36 to 7.77 | 0.0159 | 0.0124 | 0.0029 | 0.0002 | 0.0003 |
| 7.77 to 8.18 | 0.0258 | 0.0214 | 0.0038 | 0.0003 | 0.0004 |
| 8.18 to 8.59 | 0.0258 | 0.0213 | 0.0040 | 0.0002 | 0.0003 |
| 8.59 to 9.00 | 0.0238 | 0.0191 | 0.0043 | 0.0002 | 0.0003 |
| 9.00 to 9.41 | 0.0289 | 0.0229 | 0.0057 | 0.0001 | 0.0002 |
| 9.41 to 9.82 | 0.0068 | 0.0057 | 0.0011 | 0.0000 | 0.0000 |
| 9.82 to 10.23 | 0.0119 | 0.0103 | 0.0015 | 0.0000 | 0.0001 |
| 10.23 to 10.64 | 0.0119 | 0.0104 | 0.0015 | 0.0000 | 0.0000 |
| 10.64 to 11.05 | 0.0099 | 0.0088 | 0.0011 | 0.0000 | 0.0000 |
| 11.05 to 11.46 | 0.0258 | 0.0237 | 0.0020 | 0.0000 | 0.0001 |
| 11.46 to 11.87 | 0.0079 | 0.0075 | 0.0004 | 0.0000 | 0.0000 |
| 11.87 to 12.27 | 0.0714 | 0.0672 | 0.0040 | 0.0000 | 0.0002 |

#### Heat capacity and entropy

With x = hν/kT, a mode adds k·x²eˣ/(eˣ − 1)² to the heat capacity, k[x/(eˣ − 1) − ln(1 − e⁻ˣ)] to the entropy, and hν/2 + kT ln(1 − e⁻ˣ) to the free energy. These are averaged over the mesh, and given per atom. The mean square frequency is 21.02 THz², which corresponds to a Debye temperature of (h/k)·√(5⟨ν²⟩/3) = 284 K.

| T (K) | Free energy (meV) | Energy (meV) | Entropy (k) | Cv (k) | Cv (J/(g K)) |
| --- | --- | --- | --- | --- | --- |
| 0 | 23.72 | 23.72 | 0.0000 | 0.0000 | 0.0000 |
| 30 | 23.36 | 24.47 | 0.4302 | 0.7788 | 0.0688 |
| 40 | 22.87 | 25.29 | 0.7022 | 1.1213 | 0.0990 |
| 50 | 22.14 | 26.39 | 0.9849 | 1.4143 | 0.1249 |
| 75 | 19.28 | 30.05 | 1.6663 | 1.9379 | 0.1711 |
| 100 | 15.02 | 34.59 | 2.2708 | 2.2544 | 0.1990 |
| 125 | 9.55 | 39.68 | 2.7969 | 2.4539 | 0.2166 |
| 150 | 3.02 | 45.11 | 3.2568 | 2.5860 | 0.2283 |
| 200 | −12.73 | 56.63 | 4.0246 | 2.7422 | 0.2421 |
| 250 | −31.46 | 68.64 | 4.6464 | 2.8258 | 0.2495 |
| 300 | −52.63 | 80.93 | 5.1663 | 2.8751 | 0.2538 |
| 350 | −75.87 | 93.39 | 5.6120 | 2.9064 | 0.2566 |
| 400 | −100.91 | 105.96 | 6.0016 | 2.9273 | 0.2584 |
| 450 | −127.52 | 118.61 | 6.3473 | 2.9419 | 0.2597 |
| 500 | −155.55 | 131.31 | 6.6578 | 2.9526 | 0.2607 |
| 600 | −215.32 | 156.82 | 7.1975 | 2.9667 | 0.2619 |
| 700 | −279.37 | 182.42 | 7.6555 | 2.9753 | 0.2627 |
| 800 | −347.09 | 208.09 | 8.0532 | 2.9809 | 0.2632 |
| 900 | −418.03 | 233.79 | 8.4045 | 2.9848 | 0.2635 |
| 1000 | −491.83 | 259.53 | 8.7192 | 2.9876 | 0.2638 |

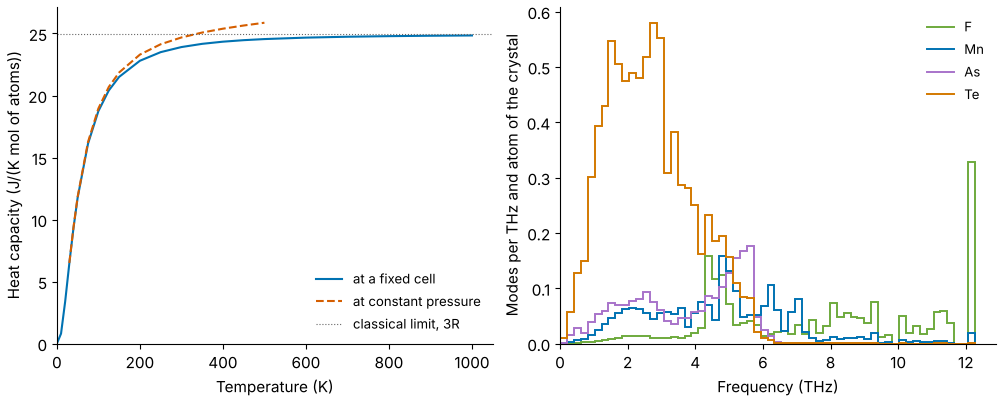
The lattice's heat capacity in S40 (left), and the density of the phonons from which it comes, divided among the elements by their shares of each mode's kinetic energy (right). The curve at constant pressure ends before the strain from warming passes 1.7% in the mean or 3% in one direction.

#### Stiffness

The cell was strained by ±0.6% in each of the six Voigt directions, with shears as engineering strains, and its atoms were relaxed each time. x, y and z are the Cartesian axes in which the conventional cell's unit vectors are a = (−1.000, 0.000, 0.001), b = (−0.001, −1.000, −0.012), c = (0.041, 0.073, 0.996). Stresses are in GPa, and positive in tension.

| Strain | xx | yy | zz | yz | xz | xy | Energy (meV/atom) | Largest shift (Å) |
| --- | --- | --- | --- | --- | --- | --- | --- | --- |
| +xx | 0.386 | 0.059 | 0.196 | 0.004 | −0.077 | −0.004 | 0.189 | 0.021 |
| −xx | −0.418 | −0.067 | −0.216 | 0.000 | 0.074 | 0.008 | 0.202 | 0.024 |
| +yy | 0.062 | 0.322 | 0.076 | 0.016 | −0.008 | −0.008 | 0.159 | 0.022 |
| −yy | −0.065 | −0.350 | −0.079 | −0.016 | 0.004 | 0.010 | 0.168 | 0.024 |
| +zz | 0.190 | 0.073 | 0.368 | −0.010 | −0.077 | −0.005 | 0.183 | 0.026 |
| −zz | −0.217 | −0.079 | −0.406 | 0.016 | 0.073 | 0.008 | 0.197 | 0.022 |
| +yz | 0.000 | 0.016 | −0.014 | 0.057 | −0.009 | 0.002 | 0.028 | 0.014 |
| −yz | −0.002 | −0.016 | 0.014 | −0.057 | 0.008 | −0.001 | 0.028 | 0.014 |
| +xz | −0.084 | −0.008 | −0.085 | −0.006 | 0.114 | 0.005 | 0.058 | 0.038 |
| −xz | 0.069 | 0.006 | 0.066 | 0.009 | −0.134 | −0.003 | 0.064 | 0.038 |
| +xy | −0.008 | −0.009 | −0.008 | 0.002 | 0.002 | 0.047 | 0.023 | 0.011 |
| −xy | 0.005 | 0.008 | 0.005 | −0.002 | −0.004 | −0.045 | 0.022 | 0.012 |

Each column of the stiffness is the difference between two such stresses over 0.012. So C₁₁ = (0.386 − (−0.418))/0.012 = 67.0 GPa. Making the matrix symmetric and giving it the relaxed structure's symmetry changes no entry by more than 0.3 GPa.

| C (GPa) | xx | yy | zz | yz | xz | xy |
| --- | --- | --- | --- | --- | --- | --- |
| xx | 67.0 | 10.5 | 34.1 | 0.2 | −12.7 | −1.0 |
| yy | 10.5 | 56.0 | 12.8 | 2.7 | −1.1 | −1.4 |
| zz | 34.1 | 12.8 | 64.5 | −2.2 | −12.5 | −1.1 |
| yz | 0.2 | 2.7 | −2.2 | 9.5 | −1.3 | 0.3 |
| xz | −12.7 | −1.1 | −12.5 | −1.3 | 20.6 | 0.6 |
| xy | −1.0 | −1.4 | −1.1 | 0.3 | 0.6 | 7.7 |

Its least eigenvalue is 7.5 GPa, so it resists every strain. Its inverse is the compliance S, and one over the sum of S's upper left nine entries is the static bulk modulus under even pressure, 29.3 GPa.

#### Grüneisen parameters

The force constants were calculated again in each of the twelve strained cells. A mode with eigenvector e and angular frequency ω then has γᵢ = −⟨e|∂D/∂εᵢ|e⟩/(2ω²) = −∂ln ω/∂εᵢ, where D is the dynamical matrix, and its volume parameter is the mean of γ along x, y and z. The optical modes at Γ are these. Modes within 0.005 THz share their mean. No separate long-range electric term is added to the phonons, so the splitting of longitudinal from transverse optical modes is missing at Γ and rough near it.

| Mode | THz | Mostly | γ xx | γ yy | γ zz | γ volume |
| --- | --- | --- | --- | --- | --- | --- |
| 4 | 0.39 | Te 84% | −3.60 | −0.19 | −0.41 | −1.40 |
| 5 | 0.68 | Te 78% | −0.22 | 1.14 | 0.99 | 0.64 |
| 6 | 0.82 | Te 86% | 1.24 | 1.33 | 6.51 | 3.03 |
| 7 | 0.87 | Te 88% | 0.27 | −1.79 | 2.18 | 0.22 |
| 8 | 0.91 | Te 88% | 0.18 | 0.13 | 3.50 | 1.27 |
| 9 | 1.02 | Te 85% | 1.01 | −0.82 | 2.54 | 0.91 |
| 10 | 1.10 | Te 82% | −1.03 | 1.90 | 2.04 | 0.97 |
| 11 | 1.21 | Te 79% | 0.91 | 0.61 | 2.81 | 1.45 |
| 12 | 1.25 | Te 80% | 0.18 | 0.50 | 2.36 | 1.01 |
| 13 | 1.32 | Te 74% | 1.18 | −0.94 | 2.50 | 0.91 |
| 14 | 1.37 | Te 79% | −0.22 | 0.50 | 3.93 | 1.40 |
| 15 | 1.42 | Te 77% | 0.60 | 0.08 | 1.95 | 0.87 |
| 16 | 1.48 | Te 87% | 1.51 | 0.12 | 4.31 | 1.98 |
| 17 | 1.54 | Te 84% | 1.86 | 0.50 | 2.34 | 1.57 |
| 18 | 1.57 | Te 76% | −0.05 | −0.67 | 2.43 | 0.57 |
| 19 | 1.70 | Te 70% | 1.00 | 2.17 | 1.76 | 1.65 |
| 20 | 1.73 | Mn 40% | 0.09 | 1.88 | 1.64 | 1.20 |
| 21 | 1.80 | Te 73% | 0.49 | 0.86 | 2.06 | 1.14 |
| 22 | 1.83 | Te 46% | −0.13 | 4.33 | 2.73 | 2.31 |
| 23 | 1.90 | Te 59% | 0.96 | 0.88 | 2.67 | 1.50 |
| 24 | 1.91 | Te 75% | 0.80 | 1.89 | 2.00 | 1.56 |
| 25 | 2.14 | Te 70% | 0.88 | 1.00 | 1.75 | 1.21 |
| 26 | 2.16 | Te 76% | 0.32 | 0.65 | 2.20 | 1.06 |
| 27 | 2.19 | Te 71% | 0.00 | 1.42 | 1.10 | 0.84 |
| 28 | 2.21 | Te 61% | 0.49 | 2.72 | 1.35 | 1.52 |
| 29 | 2.27 | Te 61% | 1.02 | 1.00 | 0.73 | 0.92 |
| 30 | 2.31 | Te 78% | 0.68 | 3.34 | 1.19 | 1.74 |
| 31 | 2.36 | Te 71% | 0.82 | 1.57 | 2.85 | 1.75 |
| 32 | 2.44 | Te 65% | 1.83 | 0.68 | 3.01 | 1.84 |
| 33 | 2.52 | Te 65% | −1.28 | 1.66 | 1.88 | 0.75 |
| 34 | 2.69 | Te 72% | −0.10 | 0.98 | 1.68 | 0.85 |
| 35 | 2.76 | Te 81% | 1.04 | 2.50 | 0.71 | 1.42 |
| 36 | 2.78 | Te 88% | 0.80 | 3.13 | 1.08 | 1.67 |
| 37 | 2.79 | Te 81% | 1.41 | 1.70 | 1.91 | 1.67 |
| 38 | 2.88 | Te 88% | 0.80 | 2.31 | 1.29 | 1.47 |
| 39 | 2.92 | Te 93% | 0.11 | 3.37 | 0.40 | 1.30 |
| 40 | 3.01 | Te 94% | 1.11 | 1.23 | 1.31 | 1.22 |
| 41 | 3.10 | Te 89% | 1.20 | 0.83 | 1.56 | 1.20 |
| 42 | 3.11 | Te 92% | 1.91 | 0.20 | 1.59 | 1.23 |
| 43 | 3.18 | Te 90% | 0.39 | 1.88 | 0.86 | 1.04 |
| 44 | 3.34 | Te 79% | 1.46 | 0.09 | 1.04 | 0.86 |
| 45 | 3.39 | Te 87% | 1.76 | −0.38 | 1.42 | 0.93 |
| 46 | 3.47 | Te 85% | 0.39 | −0.19 | 2.11 | 0.77 |
| 47 | 3.56 | Te 72% | −1.36 | 1.70 | 1.34 | 0.56 |
| 48 | 3.63 | Te 84% | −1.69 | −0.35 | 0.37 | −0.56 |
| 49 | 3.64 | Te 62% | 0.99 | 0.31 | 1.34 | 0.88 |
| 50 | 3.81 | Te 94% | 1.79 | −0.47 | −0.01 | 0.44 |
| 51 | 3.92 | Te 65% | 0.65 | −0.88 | 1.85 | 0.54 |
| 52 | 4.05 | Te 63% | 0.44 | 1.28 | 1.09 | 0.93 |
| 53 | 4.13 | Te 56% | −0.11 | 1.28 | 0.77 | 0.64 |
| 54 | 4.17 | Te 55% | −0.29 | −1.43 | −0.56 | −0.76 |
| 55 | 4.23 | Mn 61% | 1.04 | 0.90 | 0.96 | 0.97 |
| 56 | 4.30 | Mn 69% | 0.66 | 0.07 | 0.52 | 0.41 |
| 57 | 4.33 | Te 39% | −1.28 | 0.02 | −0.29 | −0.52 |
| 58 | 4.39 | F 60% | −1.21 | 0.47 | −0.23 | −0.32 |
| 59 | 4.43 | F 39% | −1.32 | 0.01 | −0.15 | −0.49 |
| 60 | 4.58 | Te 74% | 0.71 | −0.55 | 0.68 | 0.28 |
| 61 | 4.68 | Te 60% | −0.44 | −0.79 | −0.24 | −0.49 |
| 62 | 4.76 | Mn 57% | −0.52 | 2.41 | −0.74 | 0.38 |
| 63 | 4.80 | Te 55% | 0.38 | 0.33 | 0.10 | 0.27 |
| 64 | 4.91 | Mn 55% | −0.72 | 2.70 | −0.55 | 0.48 |
| 65 | 4.98 | Te 46% | −0.40 | 0.77 | −0.01 | 0.12 |
| 66 | 5.00 | As 45% | −1.33 | 0.40 | −0.36 | −0.43 |
| 67 | 5.06 | As 35% | −0.56 | 0.92 | −0.57 | −0.07 |
| 68 | 5.26 | As 38% | 0.05 | −0.14 | −0.02 | −0.04 |
| 69 | 5.28 | Te 40% | 0.09 | −0.04 | −0.06 | 0.00 |
| 70 | 5.42 | As 47% | −0.43 | 0.01 | 0.30 | −0.04 |
| 71 | 5.54 | As 43% | −0.02 | −0.64 | −0.19 | −0.28 |
| 72 | 5.70 | As 51% | −0.09 | −0.10 | 0.40 | 0.07 |
| 73 | 5.86 | As 41% | −0.47 | 0.33 | 0.64 | 0.17 |
| 74 | 5.96 | As 44% | −0.03 | −0.04 | 0.15 | 0.03 |
| 75 | 6.10 | Mn 61% | 0.68 | 0.01 | 1.13 | 0.61 |
| 76 | 6.24 | Mn 71% | 0.10 | −0.39 | 1.19 | 0.30 |
| 77 | 8.21 | F 86% | −1.10 | −0.07 | 1.98 | 0.27 |
| 78 | 8.71 | F 84% | −0.44 | 0.50 | 2.72 | 0.93 |
| 79 | 9.33 | F 77% | 5.72 | 0.92 | −0.09 | 2.18 |
| 80 | 9.47 | F 92% | 0.82 | −0.25 | 1.35 | 0.64 |
| 81 | 9.71 | F 78% | 4.87 | 0.48 | −0.56 | 1.60 |
| 82 | 10.14 | F 88% | 0.43 | −0.55 | 2.09 | 0.65 |
| 83 | 12.09 | F 92% | 4.44 | 0.27 | 0.37 | 1.69 |
| 84 | 12.24 | F 92% | 4.28 | 0.12 | 0.09 | 1.50 |

Over the whole mesh, with the branches numbered by frequency at each wave vector:

| Branch | Range (THz) | Mean γ | Its standard deviation | Heat capacity at 300 K (k) | Mostly |
| --- | --- | --- | --- | --- | --- |
| 1 | 0.06i to 0.61 | 6.95 | 7.64 | 0.989 | Te 75% |
| 2 | 0.17 to 1.03 | 2.68 | 1.15 | 0.999 | Te 85% |
| 3 | 0.26 to 1.17 | 2.11 | 1.02 | 0.998 | Te 82% |
| 4 | 0.43 to 1.25 | 1.99 | 0.94 | 0.998 | Te 83% |
| 5 | 0.67 to 1.30 | 1.79 | 0.91 | 0.998 | Te 83% |
| 6 | 0.72 to 1.41 | 1.50 | 0.71 | 0.997 | Te 83% |
| 7 | 0.82 to 1.47 | 1.24 | 0.60 | 0.997 | Te 83% |
| 8 | 0.91 to 1.53 | 1.28 | 0.69 | 0.997 | Te 83% |
| 9 | 0.97 to 1.59 | 1.48 | 0.61 | 0.996 | Te 81% |
| 10 | 1.05 to 1.64 | 1.44 | 0.62 | 0.996 | Te 81% |
| 11 | 1.13 to 1.69 | 1.33 | 0.57 | 0.996 | Te 80% |
| 12 | 1.18 to 1.73 | 1.49 | 0.45 | 0.995 | Te 80% |
| 13 | 1.26 to 1.77 | 1.50 | 0.42 | 0.995 | Te 81% |
| 14 | 1.33 to 1.83 | 1.51 | 0.42 | 0.994 | Te 81% |
| 15 | 1.42 to 1.86 | 1.52 | 0.45 | 0.994 | Te 81% |
| 16 | 1.46 to 1.90 | 1.62 | 0.36 | 0.994 | Te 81% |
| 17 | 1.55 to 1.94 | 1.55 | 0.34 | 0.993 | Te 82% |
| 18 | 1.59 to 2.01 | 1.56 | 0.45 | 0.993 | Te 80% |
| 19 | 1.68 to 2.05 | 1.66 | 0.40 | 0.992 | Te 80% |
| 20 | 1.74 to 2.10 | 1.47 | 0.34 | 0.992 | Te 77% |
| 21 | 1.81 to 2.15 | 1.52 | 0.36 | 0.992 | Te 78% |
| 22 | 1.82 to 2.22 | 1.51 | 0.34 | 0.991 | Te 76% |
| 23 | 1.88 to 2.29 | 1.47 | 0.33 | 0.991 | Te 76% |
| 24 | 1.92 to 2.34 | 1.35 | 0.34 | 0.990 | Te 75% |
| 25 | 2.01 to 2.36 | 1.50 | 0.31 | 0.990 | Te 76% |
| 26 | 2.06 to 2.44 | 1.48 | 0.34 | 0.989 | Te 77% |
| 27 | 2.10 to 2.49 | 1.43 | 0.27 | 0.989 | Te 77% |
| 28 | 2.19 to 2.53 | 1.61 | 0.32 | 0.988 | Te 72% |
| 29 | 2.24 to 2.58 | 1.60 | 0.34 | 0.987 | Te 72% |
| 30 | 2.30 to 2.61 | 1.62 | 0.28 | 0.987 | Te 73% |
| 31 | 2.36 to 2.67 | 1.54 | 0.29 | 0.986 | Te 73% |
| 32 | 2.42 to 2.70 | 1.48 | 0.30 | 0.986 | Te 76% |
| 33 | 2.51 to 2.75 | 1.36 | 0.32 | 0.985 | Te 78% |
| 34 | 2.61 to 2.82 | 1.30 | 0.31 | 0.985 | Te 79% |
| 35 | 2.66 to 2.88 | 1.32 | 0.22 | 0.984 | Te 82% |
| 36 | 2.71 to 2.93 | 1.25 | 0.22 | 0.983 | Te 82% |
| 37 | 2.75 to 2.96 | 1.39 | 0.33 | 0.983 | Te 81% |
| 38 | 2.82 to 3.01 | 1.36 | 0.28 | 0.982 | Te 81% |
| 39 | 2.86 to 3.04 | 1.34 | 0.28 | 0.981 | Te 82% |
| 40 | 2.91 to 3.09 | 1.32 | 0.24 | 0.981 | Te 82% |
| 41 | 2.95 to 3.15 | 1.30 | 0.23 | 0.980 | Te 79% |
| 42 | 3.01 to 3.22 | 1.15 | 0.23 | 0.979 | Te 75% |
| 43 | 3.09 to 3.30 | 1.02 | 0.29 | 0.978 | Te 74% |
| 44 | 3.26 to 3.40 | 0.71 | 0.39 | 0.976 | Te 76% |
| 45 | 3.34 to 3.47 | 0.98 | 0.12 | 0.976 | Te 80% |
| 46 | 3.41 to 3.52 | 0.96 | 0.17 | 0.975 | Te 80% |
| 47 | 3.48 to 3.61 | 0.72 | 0.28 | 0.974 | Te 73% |
| 48 | 3.56 to 3.70 | 0.53 | 0.20 | 0.972 | Te 65% |
| 49 | 3.65 to 3.82 | 0.60 | 0.27 | 0.970 | Te 70% |
| 50 | 3.77 to 3.93 | 0.61 | 0.19 | 0.969 | Te 81% |
| 51 | 3.81 to 4.01 | 0.66 | 0.20 | 0.968 | Te 72% |
| 52 | 3.96 to 4.08 | 0.54 | 0.18 | 0.966 | Te 64% |
| 53 | 4.03 to 4.18 | 0.43 | 0.24 | 0.965 | Te 53% |
| 54 | 4.09 to 4.32 | 0.12 | 0.44 | 0.963 | Te 54% |
| 55 | 4.21 to 4.39 | −0.20 | 0.49 | 0.961 | Te 47% |
| 56 | 4.31 to 4.45 | −0.23 | 0.29 | 0.960 | Te 42% |
| 57 | 4.33 to 4.52 | −0.18 | 0.18 | 0.959 | Te 40% |
| 58 | 4.38 to 4.60 | −0.36 | 0.43 | 0.958 | Te 36% |
| 59 | 4.42 to 4.71 | −0.12 | 0.25 | 0.956 | Te 39% |
| 60 | 4.56 to 4.76 | −0.13 | 0.16 | 0.955 | Te 52% |
| 61 | 4.65 to 4.83 | −0.01 | 0.18 | 0.953 | Te 40% |
| 62 | 4.75 to 4.90 | 0.19 | 0.22 | 0.952 | Te 32% |
| 63 | 4.77 to 4.94 | 0.16 | 0.18 | 0.951 | Mn 30% |
| 64 | 4.86 to 5.01 | 0.14 | 0.16 | 0.950 | Te 31% |
| 65 | 4.94 to 5.09 | −0.07 | 0.22 | 0.948 | As 32% |
| 66 | 4.99 to 5.21 | 0.05 | 0.20 | 0.946 | Mn 34% |
| 67 | 5.03 to 5.25 | −0.01 | 0.16 | 0.945 | As 37% |
| 68 | 5.16 to 5.38 | −0.12 | 0.11 | 0.943 | As 44% |
| 69 | 5.23 to 5.44 | −0.13 | 0.21 | 0.941 | As 47% |
| 70 | 5.36 to 5.56 | −0.03 | 0.09 | 0.939 | As 50% |
| 71 | 5.49 to 5.70 | −0.16 | 0.09 | 0.936 | As 50% |
| 72 | 5.57 to 5.78 | −0.23 | 0.19 | 0.934 | As 53% |
| 73 | 5.63 to 6.61 | 0.44 | 0.48 | 0.925 | Mn 41% |
| 74 | 5.75 to 6.88 | 0.52 | 0.61 | 0.922 | Mn 52% |
| 75 | 6.01 to 6.98 | 0.91 | 0.30 | 0.918 | Mn 72% |
| 76 | 6.19 to 7.12 | 0.78 | 0.42 | 0.914 | Mn 76% |
| 77 | 7.03 to 8.19 | 0.71 | 0.35 | 0.888 | F 64% |
| 78 | 7.38 to 8.69 | 1.06 | 0.12 | 0.873 | F 80% |
| 79 | 8.03 to 9.34 | 0.59 | 0.55 | 0.854 | F 81% |
| 80 | 8.54 to 9.42 | 1.05 | 0.26 | 0.841 | F 79% |
| 81 | 9.77 to 11.29 | 1.28 | 0.12 | 0.787 | F 90% |
| 82 | 10.13 to 11.58 | 1.28 | 0.25 | 0.780 | F 89% |
| 83 | 12.09 to 12.24 | 1.36 | 0.25 | 0.736 | F 94% |
| 84 | 12.23 to 12.27 | 1.36 | 0.07 | 0.733 | F 94% |

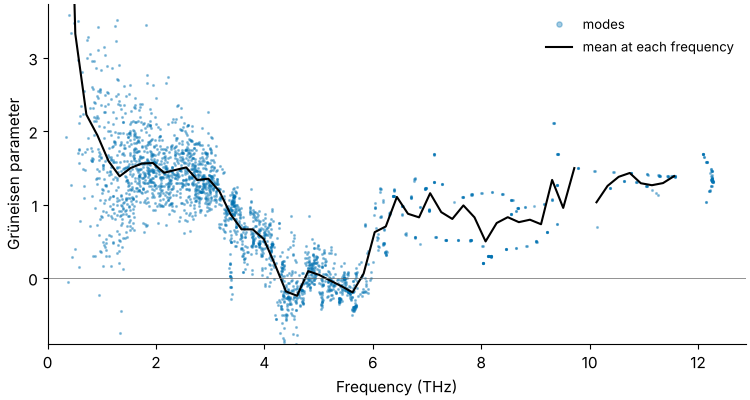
The volume Grüneisen parameters of 2,500 modes of S40 picked at random from the mesh, of which 24 lie outside the plot. A positive one softens as the crystal swells. Modes with a negative one hold 15.3% of the heat capacity at 300 K.

#### Expansion to first order

Warming at a fixed cell builds up a thermal pressure, positive in compression, whose slope with temperature is Σ c·γᵢ/V over the modes, where c is a mode's heat capacity. Letting the cell yield turns that into α = S·Σ c·γ/V. At 300 K, Cv = 2.8751 k per atom and V = 26.032 Å³ per atom, so Cv/V = 1.5248 MPa/K.

| Direction | γ, weighted by heat capacity | Thermal pressure's slope (MPa/K) | α (10⁻⁶/K) |
| --- | --- | --- | --- |
| xx | 0.713 | 1.088 | −5.32 |
| yy | 0.692 | 1.055 | 11.53 |
| zz | 1.723 | 2.627 | 40.09 |
| yz | −0.349 | −0.532 | −47.00 |
| xz | −0.178 | −0.271 | 7.40 |
| xy | −0.335 | −0.511 | −58.35 |

The first three add up to a volume coefficient of 46.3×10⁻⁶/K, and the shears are engineering strains. The tensor's principal values are −29.3, 16.7, 58.9×10⁻⁶/K. Zero-point motion alone swells the static cell by 0.32% in volume. The heat capacity at constant pressure adds T·V·α·C·α, which is 0.0931 k per atom at 300 K.

| T (K) | γ = αBV/Cv | α along a (10⁻⁶/K) | along b | along c | α volume | Volume over the static one (%) | Cp (J/(K mol of atoms)) |
| --- | --- | --- | --- | --- | --- | --- | --- |
| 30 | 1.552 | −6.70 | 0.61 | 26.07 | 21.86 | 0.348 | 6.500 |
| 40 | 1.375 | −6.82 | 3.10 | 29.27 | 27.88 | 0.373 | 9.369 |
| 50 | 1.248 | −7.09 | 4.97 | 31.38 | 31.92 | 0.403 | 11.830 |
| 75 | 1.069 | −7.72 | 7.76 | 34.19 | 37.46 | 0.491 | 16.252 |
| 100 | 0.988 | −7.80 | 9.13 | 35.44 | 40.30 | 0.588 | 18.955 |
| 125 | 0.949 | −7.50 | 9.85 | 36.03 | 42.10 | 0.691 | 20.687 |
| 150 | 0.927 | −7.08 | 10.26 | 36.31 | 43.34 | 0.798 | 21.857 |
| 200 | 0.905 | −6.28 | 10.68 | 36.52 | 44.89 | 1.019 | 23.296 |
| 250 | 0.895 | −5.71 | 10.86 | 36.56 | 45.77 | 1.246 | 24.131 |
| 300 | 0.890 | −5.32 | 10.96 | 36.57 | 46.30 | 1.476 | 24.679 |
| 350 | 0.887 | −5.05 | 11.02 | 36.56 | 46.65 | 1.709 | 25.075 |
| 400 | 0.885 | −4.86 | 11.06 | 36.55 | 46.88 | 1.943 | 25.385 |
| 450 | 0.884 | −4.73 | 11.09 | 36.54 | 47.04 | 2.177 | 25.643 |
| 500 | 0.883 | −4.62 | 11.11 | 36.54 | 47.17 | 2.413 | 25.866 |

Under 30 K the mesh is too coarse for the few modes that count. By 600 K the strain from warming has passed 1.7% in the mean or 3% in one direction, and a theory of first order gives no value.

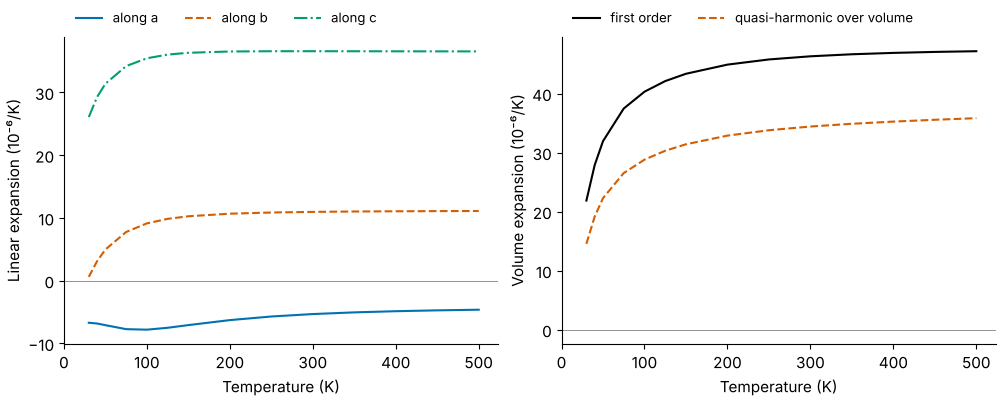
The coefficients of thermal expansion of S40, along the conventional cell's axes to first order (left) and of its volume (right). The first-order curves end before the strain from warming passes 1.7% in the mean or 3% in one direction. The quasi-harmonic curve ends where its least free energy leaves the volumes in the fit, or at 1,000 K.

#### The quasi-harmonic approximation over volume

At each of these volumes the cell's shape and the atoms were relaxed in the static potential, and the phonons were calculated again. Energies are in meV per atom, the static one being measured from the static minimum.

| Change (%) | Volume (Å³/atom) | Static energy | Static pressure (GPa) | Lowest mode (THz) | Mean (THz) | Phonons' free energy at 0 K | 300 K | 600 K | 900 K | In the fit |
| --- | --- | --- | --- | --- | --- | --- | --- | --- | --- | --- |
| −3.5 | 25.121 | −2.25 | 1.225 | 0.05 | 3.947 | 24.48 | −48.77 | −207.75 | −406.71 | no |
| −2.0 | 25.512 | 1.02 | 0.644 | 0.07 | 3.867 | 23.99 | −51.55 | −213.24 | −414.93 | yes |
| −1.0 | 25.772 | 0.25 | 0.311 | 0.06 | 3.848 | 23.87 | −51.99 | −214.08 | −416.18 | yes |
| 0.0 | 26.032 | 0.00 | 0.000 | 0.03i | 3.824 | 23.72 | −52.63 | −215.33 | −418.05 | yes |
| 1.0 | 26.293 | 0.23 | −0.279 | 0.07i | 3.805 | 23.61 | −53.07 | −216.16 | −419.26 | yes |
| 2.0 | 26.553 | 0.90 | −0.548 | 0.10i | 3.786 | 23.49 | −53.59 | −217.17 | −420.77 | yes |
| 3.5 | 26.943 | 2.69 | −0.917 | 0.21i | 3.756 | 23.30 | −54.44 | −218.77 | −423.11 | no |
| 5.0 | 27.334 | 5.32 | −1.229 | 0.27i | 3.733 | 23.16 | −55.07 | −219.96 | −424.83 | no |
| 7.0 | 27.855 | 9.89 | −1.566 | 0.44i | 3.702 | 22.97 | −55.39 | −220.22 | −424.92 | no |
| 9.5 | 28.505 | 16.83 | −1.836 | 0.48i | 3.682 | 22.85 | −55.90 | −221.11 | −426.15 | no |

Modes that are imaginary or under 0.1 THz are left out of the sums, and take their entropy with them. So the fit uses the longest run of volumes round the static one in which a real lowest mode keeps a third of its frequency, the share that is left out changes by under 0.05%, the cell relaxed, and the results lie on smooth curves.

The static energy is fitted by a third-order Birch–Murnaghan curve, which gives the calculated pressures within 0.01 GPa, and the phonons' free energy by a parabola, which misses it at 300 K by at most 0.067 meV per atom. Their sum F is least at the equilibrium volume. There B = V·∂²F/∂V², α = (∂s/∂V)/B with s the entropy, and Cp = Cv + T·V·B·α².

| T (K) | Volume (Å³/atom) | B (GPa) | α volume (10⁻⁶/K) | The same to first order | Cp (J/(K mol of atoms)) |
| --- | --- | --- | --- | --- | --- |
| 0 | 26.1047 | 29.3 | 0.0 | 0.0 | 0.000 |
| 50 | 26.1193 | 29.1 | 22.3 | 31.9 | 11.784 |
| 75 | 26.1354 | 29.0 | 26.5 | 37.5 | 16.147 |
| 100 | 26.1536 | 28.9 | 28.8 | 40.3 | 18.792 |
| 125 | 26.1729 | 28.7 | 30.3 | 42.1 | 20.466 |
| 150 | 26.1932 | 28.6 | 31.4 | 43.3 | 21.579 |
| 200 | 26.2354 | 28.3 | 32.9 | 44.9 | 22.907 |
| 250 | 26.2791 | 28.1 | 33.8 | 45.8 | 23.631 |
| 300 | 26.3239 | 27.8 | 34.4 | 46.3 | 24.069 |
| 350 | 26.3695 | 27.5 | 34.9 | 46.6 | 24.357 |
| 400 | 26.4158 | 27.3 | 35.2 | 46.9 | 24.559 |
| 450 | 26.4627 | 27.0 | 35.6 | 47.0 | 24.709 |
| 500 | 26.5100 | 26.8 | 35.8 | 47.2 | 24.825 |

By 600 K the least free energy has left the volumes in the fit, and no value is given.

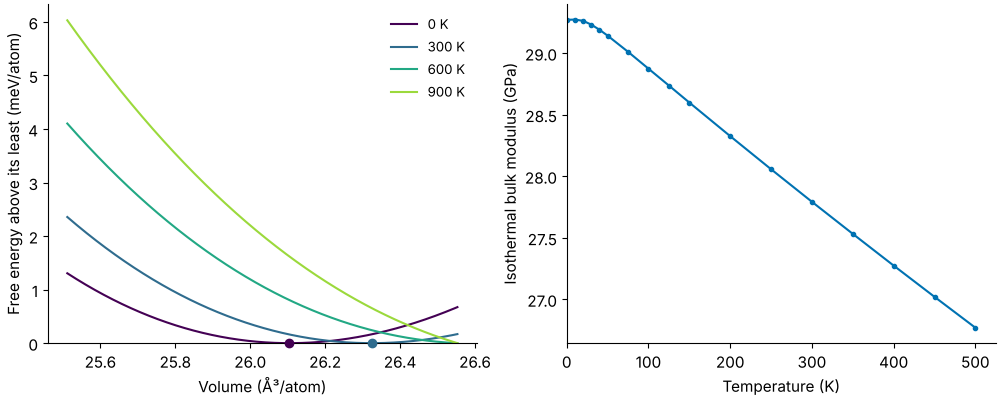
The fitted quasi-harmonic free energy of S40 against volume, each curve measured from its own lowest value, with a dot on each minimum that lies inside the range (left). The bulk modulus is the curvature at the minimum (right).

#### Error bars

The first-order calculation was repeated with a supercell of 168 atoms, a mesh of 14×6×4 and strains of ±1.0%. Its lowest mode is 0.56i THz. At 300 K the two runs give the following.

| Run | α along a (10⁻⁶/K) | along b | along c | α volume | γ = αBV/Cv | Static B (GPa) | Cp (J/(K mol of atoms)) | Entropy (J/(K mol of atoms)) |
| --- | --- | --- | --- | --- | --- | --- | --- | --- |
| Main | −5.32 | 10.96 | 36.57 | 46.30 | 0.89 | 29.32 | 24.68 | 42.96 |
| Repeated | −9.51 | 10.30 | 34.56 | 39.26 | 0.76 | 29.50 | 24.55 | 42.85 |

The fit over volume was repeated without an outer volume.

| Fit | B (GPa) | α volume (10⁻⁶/K) |
| --- | --- | --- |
| All volumes | 27.79 | 34.41 |
| Without the smallest | 31.76 | 28.85 |

| Value | Source | Arithmetic | Change |
| --- | --- | --- | --- |
| Volume expansion, first order (10⁻⁶/K) | supercell, mesh and strain | 39.26 − 46.30 | −7.04 |
| Volume expansion, first order (10⁻⁶/K) | the two theories | 34.41 − 46.30 | −11.89 |
| Volume expansion, quasi-harmonic over volume (10⁻⁶/K) | the two theories | 46.30 − 34.41 | 11.89 |
| Volume expansion, quasi-harmonic over volume (10⁻⁶/K) | the fit's range | 28.85 − 34.41 | −5.56 |
| Grüneisen parameter, αBV/Cv | supercell, mesh and strain | 0.76 − 0.89 | −0.13 |
| Grüneisen parameter, αBV/Cv | the two theories | −11.89 × 0.0192, which is BV/Cv in 10⁶ K | −0.23 |
| Cp (J/(K mol of atoms)) | supercell, mesh and strain | 24.55 − 24.68 | −0.13 |
| Cp (J/(K mol of atoms)) | the expansion's bar | 2 × 13.82/104.83 × 0.77, which is Cp − Cv; 104.83 is the sum of the principal expansions without their signs | 0.20 |
| Vibrational entropy (J/(K mol of atoms)) | supercell, mesh and strain | 42.85 − 42.96 | −0.11 |
| Static bulk modulus (GPa) | supercell, mesh and strain | 29.50 − 29.32 | 0.18 |
| Bulk modulus, quasi-harmonic over volume (GPa) | the fit's range | 31.76 − 27.79 | 3.97 |

A value's bar is the root of the sum of the squares of its changes, and at least one in the last place that is printed.

### The polymorph's values

| At 300 K | Value | Error bar | The bar covers |
| --- | --- | --- | --- |
| Volume expansion, first order (10⁻⁶/K) | 46.3 | ±13.8 | supercell, mesh and strain; the two theories |
| Volume expansion, quasi-harmonic over volume (10⁻⁶/K) | 34.4 | ±13.1 | the two theories; the fit's range |
| Grüneisen parameter, αBV/Cv | 0.89 | ±0.26 | supercell, mesh and strain; the two theories |
| Cp (J/(K mol of atoms)) | 24.68 | ±0.24 | supercell, mesh and strain; the expansion's bar |
| Vibrational entropy (J/(K mol of atoms)) | 42.96 | ±0.11 | supercell, mesh and strain |
| Static bulk modulus (GPa) | 29.3 | ±0.2 | supercell, mesh and strain |
| Bulk modulus, quasi-harmonic over volume (GPa) | 27.8 | ±4.0 | the fit's range |
| Cp (J/(g K)) | 0.262 | ±0.003 | supercell, mesh and strain; the expansion's bar |
| Debye temperature of the hot limit, from the mean square frequency (K) | 284 | not calculated | nothing |

The linear expansion of S40 at 300 K, to first order and in 10⁻⁶/K, is:

| Run | Along a | Along b | Along c | Least principal value | Middle | Greatest |
| --- | --- | --- | --- | --- | --- | --- |
| Main | −5.3 | 11.0 | 36.6 | −29.3 | 16.7 | 58.9 |
| Repeated with other settings | −9.5 | 10.3 | 34.6 | −32.7 | 23.2 | 48.8 |

As a test, six supercells were drawn from the harmonic phonons' own distribution of displacements, with zero-point motion. This is the rms force that the harmonic constants miss in them, as a share of the whole, at the first of 100, 300 and 600 K where it passes 40%. A large share need not shift an element's mean frequency much.

| T (K) | All atoms of S40 | F | Mn | As | Te |
| --- | --- | --- | --- | --- | --- |
| 300 | 45% | 34% | 38% | 53% | 48% |

No bar covers anharmonicity beyond the quasi-harmonic level or the functional's error. For these phonons DFT's structure of S40 was relaxed afresh in the learned potential, which changed it by −1.3% in volume and up to 0.45 Å in an atom's place. The phonons are those of the result, which can differ from the search's structure too. With the force constants interpolated between the supercell's own wave vectors, S40 has imaginary modes down to 0.17i THz, which are left out of any sum that meets them. At q = (1/8, 0, −3/8) in the conventional cell's reciprocal axes, interpolation gives 0.12i THz, and a supercell that holds that wave vector gives 0.31 THz. So that mode is an artefact of the interpolation. The potential has no spins, so magnetic order, its heat capacity and its coupling to the lattice are left out. In S40 45% of the rms force at 300 K isn't harmonic, so its values at that temperature and above are rough. No separate long-range electric term is added to the phonons, so the splitting of longitudinal from transverse optical modes is missing at Γ and rough near it. Values above room temperature assume that the phase survives. The electrons' heat capacity is left out.

The route over volume fits a parabola to the phonons' free energy and entropy. On the same volumes, other polynomials give:

| T (K) | Fit | Volume expansion (10⁻⁶/K) | Bulk modulus (GPa) |
| --- | --- | --- | --- |
| 300 | Parabola, as above | 34.4 | 27.8 |
| 300 | Cubic | 29.4 | 32.4 |
| 300 | Quartic | 20.4 | 33.0 |

So these quasi-harmonic values hang on the fit's order, which no bar covers. The higher orders also follow the noise more, so they don't replace the parabola's.

## Thermal conductivity of the lattice of polymorph S40

The phonons here are calculated in the learned interatomic potential that was used for the structure search.

Phonons carry heat in two ways. Each mode travels as a particle until it is scattered, which gives κ = Σ c·v·v·τ/V from its heat capacity c, group velocity v and lifetime τ. Where branches lie closer together than their widths, heat also passes between them like a wave. That second part, the coherence, comes from the terms of the Green–Kubo formula that join two different branches at one wave vector, each weighted by a Lorentzian of their difference in frequency with the sum of their widths. It is negligible in simple crystals, but its share grows with temperature, and it can dominate in large or soft cells. Both need the modes' widths, and so the cubic part of the energy.

### Polymorph S40

The structure (28 atoms in the primitive cell) is at rest in the potential, and its harmonic constants come from a supercell of 224 atoms.

#### How anharmonic it is

Six supercells were drawn at each temperature from the harmonic phonons' own distribution of displacements, with zero-point motion and without modes under 0.3 THz. The measure is the rms of the force that the harmonic constants miss, over the rms of the whole force. Perturbation theory is taken here to be rough where that passes 0.4.

| T (K) | All atoms | F | Mn | As | Te |
| --- | --- | --- | --- | --- | --- |
| 100 | 0.273 | 0.219 | 0.288 | 0.298 | 0.284 |
| 300 | 0.453 | 0.340 | 0.384 | 0.530 | 0.476 |
| 600 | 0.597 | 0.452 | 0.542 | 0.667 | 0.616 |

#### Third-order force constants

Each atom of the primitive cell was moved by ±0.03 Å along each axis, together with each atom within 6.57 Å of it, in a supercell of 168 atoms. That took 42,696 supercells. From the force F on a third atom, Φ = −[F(+,+) − F(+,−) − F(−,+) + F(−,−)]/(4h²), where h is the step. The constants were kept for the 24,652 ordered sets of three atoms, the first in the primitive cell, that all lie within that range of one another. They should not depend on the order of the three, and averaging over the orders changed them by 4.46%. They should also sum to zero over any one atom, since moving the whole crystal costs nothing. The cut-off breaks that rule slightly, and restoring it changed them by 3.38%.

#### Widths

A mode decays into two others, or merges with one, at a rate given by the golden rule, and its width is that rate over 2π. The sum runs over a mesh of 195 wave vectors, of which 98 are distinct, with tetrahedra for the conservation of energy. Natural isotopes add a width that doesn't depend on temperature. Widths here are full widths in THz, and a lifetime is τ = 1/(2π × width). These are the optical modes at Γ. The rule fails for a mode that is wider than its frequency, and overstates the isotopes' width in a flat branch. No separate long-range electric term is added to the phonons, so the splitting of longitudinal from transverse optical modes is missing at Γ and rough near it.

| Mode | THz | Width at 100 K | 300 K | 600 K | From isotopes | Lifetime at 300 K (ps) |
| --- | --- | --- | --- | --- | --- | --- |
| 4 | 0.39 | 0.0435 | 0.1355 | 0.2719 | 0.0000 | 1.17 |
| 5 | 0.68 | 0.0383 | 0.1176 | 0.2358 | 0.0000 | 1.35 |
| 6 | 0.82 | 0.0443 | 0.1383 | 0.2778 | 0.0001 | 1.15 |
| 7 | 0.87 | 0.0784 | 0.2402 | 0.4814 | 0.0001 | 0.662 |
| 8 | 0.91 | 0.0461 | 0.1449 | 0.2911 | 0.0001 | 1.10 |
| 9 | 1.02 | 0.0374 | 0.1160 | 0.2329 | 0.0001 | 1.37 |
| 10 | 1.10 | 0.0592 | 0.1852 | 0.3720 | 0.0001 | 0.859 |
| 11 | 1.21 | 0.0659 | 0.2038 | 0.4090 | 0.0002 | 0.780 |
| 12 | 1.25 | 0.0410 | 0.1275 | 0.2559 | 0.0002 | 1.25 |
| 13 | 1.32 | 0.0684 | 0.2099 | 0.4208 | 0.0002 | 0.758 |
| 14 | 1.37 | 0.0569 | 0.1767 | 0.3546 | 0.0001 | 0.900 |
| 15 | 1.42 | 0.0704 | 0.2170 | 0.4353 | 0.0002 | 0.733 |
| 16 | 1.48 | 0.0731 | 0.2230 | 0.4468 | 0.0002 | 0.713 |
| 17 | 1.54 | 0.0950 | 0.2921 | 0.5857 | 0.0005 | 0.544 |
| 18 | 1.57 | 0.0479 | 0.1475 | 0.2957 | 0.0003 | 1.08 |
| 19 | 1.70 | 0.0576 | 0.1794 | 0.3602 | 0.0004 | 0.885 |
| 20 | 1.73 | 0.0542 | 0.1695 | 0.3405 | 0.0001 | 0.938 |
| 21 | 1.80 | 0.1175 | 0.3610 | 0.7239 | 0.0004 | 0.440 |
| 22 | 1.83 | 0.1329 | 0.4135 | 0.8301 | 0.0002 | 0.385 |
| 23 | 1.90 | 0.0913 | 0.2812 | 0.5639 | 0.0003 | 0.565 |
| 24 | 1.91 | 0.0835 | 0.2547 | 0.5102 | 0.0005 | 0.624 |
| 25 | 2.14 | 0.0947 | 0.2876 | 0.5761 | 0.0006 | 0.552 |
| 26 | 2.16 | 0.1482 | 0.4542 | 0.9105 | 0.0005 | 0.350 |
| 27 | 2.19 | 0.1341 | 0.4121 | 0.8264 | 0.0007 | 0.385 |
| 28 | 2.21 | 0.0817 | 0.2509 | 0.5032 | 0.0005 | 0.633 |
| 29 | 2.27 | 0.1314 | 0.4021 | 0.8059 | 0.0005 | 0.395 |
| 30 | 2.31 | 0.1273 | 0.3925 | 0.7873 | 0.0012 | 0.404 |
| 31 | 2.36 | 0.1339 | 0.4148 | 0.8326 | 0.0006 | 0.383 |
| 32 | 2.44 | 0.1751 | 0.5333 | 1.0683 | 0.0006 | 0.298 |
| 33 | 2.52 | 0.2273 | 0.6937 | 1.3901 | 0.0007 | 0.229 |
| 34 | 2.69 | 0.1559 | 0.4787 | 0.9599 | 0.0020 | 0.331 |
| 35 | 2.76 | 0.1352 | 0.4121 | 0.8256 | 0.0013 | 0.385 |
| 36 | 2.78 | 0.1193 | 0.3616 | 0.7242 | 0.0015 | 0.438 |
| 37 | 2.79 | 0.1884 | 0.5664 | 1.1333 | 0.0017 | 0.280 |
| 38 | 2.88 | 0.1743 | 0.5218 | 1.0436 | 0.0021 | 0.304 |
| 39 | 2.92 | 0.0892 | 0.2710 | 0.5428 | 0.0020 | 0.583 |
| 40 | 3.01 | 0.1682 | 0.5081 | 1.0170 | 0.0021 | 0.312 |
| 41 | 3.10 | 0.3125 | 0.9305 | 1.8598 | 0.0012 | 0.171 |
| 42 | 3.11 | 0.3791 | 1.1538 | 2.3111 | 0.0020 | 0.138 |
| 43 | 3.18 | 0.0857 | 0.2574 | 0.5152 | 0.0009 | 0.616 |
| 44 | 3.34 | 0.2073 | 0.6216 | 1.2434 | 0.0005 | 0.256 |
| 45 | 3.39 | 0.2882 | 0.8723 | 1.7465 | 0.0073 | 0.181 |
| 46 | 3.47 | 0.2107 | 0.6293 | 1.2587 | 0.0053 | 0.251 |
| 47 | 3.56 | 0.2377 | 0.7093 | 1.4186 | 0.0039 | 0.223 |
| 48 | 3.63 | 0.2554 | 0.7648 | 1.5298 | 0.0063 | 0.206 |
| 49 | 3.64 | 0.2025 | 0.6049 | 1.2100 | 0.0028 | 0.262 |
| 50 | 3.81 | 0.0951 | 0.2867 | 0.5738 | 0.0028 | 0.550 |
| 51 | 3.92 | 0.4881 | 1.4554 | 2.9097 | 0.0020 | 0.109 |
| 52 | 4.05 | 0.2024 | 0.6030 | 1.2062 | 0.0011 | 0.263 |
| 53 | 4.13 | 0.1838 | 0.5471 | 1.0939 | 0.0043 | 0.289 |
| 54 | 4.17 | 0.4605 | 1.3807 | 2.7618 | 0.0005 | 0.115 |
| 55 | 4.23 | 0.1532 | 0.4582 | 0.9176 | 0.0002 | 0.347 |
| 56 | 4.30 | 0.0611 | 0.2070 | 0.4225 | 0.0001 | 0.769 |
| 57 | 4.33 | 0.1233 | 0.3735 | 0.7485 | 0.0015 | 0.424 |
| 58 | 4.39 | 0.0936 | 0.3043 | 0.6171 | 0.0003 | 0.523 |
| 59 | 4.43 | 0.0868 | 0.2680 | 0.5385 | 0.0007 | 0.592 |
| 60 | 4.58 | 0.1748 | 0.5108 | 1.0191 | 0.0037 | 0.309 |
| 61 | 4.68 | 0.1194 | 0.3542 | 0.7080 | 0.0059 | 0.442 |
| 62 | 4.76 | 0.1157 | 0.3493 | 0.6999 | 0.0011 | 0.454 |
| 63 | 4.80 | 0.0857 | 0.2531 | 0.5056 | 0.0030 | 0.622 |
| 64 | 4.91 | 0.1003 | 0.2994 | 0.5990 | 0.0015 | 0.529 |
| 65 | 4.98 | 0.1453 | 0.4311 | 0.8615 | 0.0009 | 0.368 |
| 66 | 5.00 | 0.1104 | 0.3289 | 0.6577 | 0.0007 | 0.483 |
| 67 | 5.06 | 0.1001 | 0.2961 | 0.5916 | 0.0030 | 0.532 |
| 68 | 5.26 | 0.1022 | 0.2977 | 0.5938 | 0.0005 | 0.534 |
| 69 | 5.28 | 0.1177 | 0.3406 | 0.6789 | 0.0005 | 0.467 |
| 70 | 5.42 | 0.1249 | 0.3574 | 0.7118 | 0.0005 | 0.445 |
| 71 | 5.54 | 0.0832 | 0.2379 | 0.4739 | 0.0006 | 0.667 |
| 72 | 5.70 | 0.0953 | 0.2728 | 0.5436 | 0.0003 | 0.583 |
| 73 | 5.86 | 0.1352 | 0.3887 | 0.7751 | 0.0001 | 0.409 |
| 74 | 5.96 | 0.1009 | 0.2845 | 0.5661 | 0.0001 | 0.559 |
| 75 | 6.10 | 0.1003 | 0.2923 | 0.5845 | 0.0001 | 0.544 |
| 76 | 6.24 | 0.0947 | 0.2793 | 0.5591 | 0.0001 | 0.570 |
| 77 | 8.21 | 0.2143 | 0.5802 | 1.1500 | 0.0000 | 0.274 |
| 78 | 8.71 | 0.2679 | 0.7835 | 1.5698 | 0.0000 | 0.203 |
| 79 | 9.33 | 0.4085 | 1.1117 | 2.2067 | 0.0000 | 0.143 |
| 80 | 9.47 | 0.2315 | 0.6089 | 1.2022 | 0.0000 | 0.261 |
| 81 | 9.71 | 0.5174 | 1.4164 | 2.8140 | 0.0000 | 0.112 |
| 82 | 10.14 | 0.1219 | 0.3168 | 0.6239 | 0.0000 | 0.502 |
| 83 | 12.09 | 0.4167 | 0.8890 | 1.6996 | 0.0000 | 0.179 |
| 84 | 12.24 | 0.2479 | 0.5424 | 1.0407 | 0.0000 | 0.293 |

Over the whole mesh at 300 K, with the branches numbered by frequency and the means weighted by heat capacity:

| Branch | Mean THz | Heat capacity (kJ/(m³ K)) | Mean speed (km/s) | Mean width (THz) | Particle conductivity (mW/(m K)) |
| --- | --- | --- | --- | --- | --- |
| 1 | 0.43 | 18.1 | 1.179 | 0.3363 | 9.5 |
| 2 | 0.71 | 18.8 | 0.887 | 0.3207 | 9.4 |
| 3 | 0.86 | 18.8 | 0.836 | 0.2545 | 6.0 |
| 4 | 0.95 | 18.9 | 0.766 | 0.2440 | 9.9 |
| 5 | 1.03 | 18.9 | 0.599 | 0.2192 | 2.5 |
| 6 | 1.11 | 18.9 | 0.664 | 0.1829 | 3.0 |
| 7 | 1.18 | 18.9 | 0.647 | 0.1763 | 3.1 |
| 8 | 1.25 | 18.9 | 0.622 | 0.1754 | 3.0 |
| 9 | 1.32 | 18.9 | 0.601 | 0.1768 | 2.6 |
| 10 | 1.37 | 18.9 | 0.578 | 0.1929 | 2.2 |
| 11 | 1.43 | 18.9 | 0.546 | 0.1924 | 1.9 |
| 12 | 1.49 | 18.9 | 0.546 | 0.1968 | 1.9 |
| 13 | 1.54 | 18.8 | 0.491 | 0.2004 | 1.4 |
| 14 | 1.60 | 18.8 | 0.455 | 0.2210 | 1.2 |
| 15 | 1.65 | 18.8 | 0.429 | 0.2319 | 1.0 |
| 16 | 1.71 | 18.8 | 0.426 | 0.2497 | 1.0 |
| 17 | 1.76 | 18.8 | 0.381 | 0.2399 | 0.8 |
| 18 | 1.82 | 18.8 | 0.430 | 0.2582 | 0.9 |
| 19 | 1.88 | 18.8 | 0.429 | 0.2744 | 0.9 |
| 20 | 1.94 | 18.8 | 0.335 | 0.2907 | 0.5 |
| 21 | 1.99 | 18.8 | 0.333 | 0.3063 | 0.5 |
| 22 | 2.05 | 18.8 | 0.374 | 0.3239 | 0.6 |
| 23 | 2.11 | 18.8 | 0.387 | 0.3265 | 0.6 |
| 24 | 2.16 | 18.8 | 0.380 | 0.3223 | 0.6 |
| 25 | 2.22 | 18.7 | 0.361 | 0.3580 | 0.5 |
| 26 | 2.27 | 18.7 | 0.370 | 0.3446 | 0.5 |
| 27 | 2.32 | 18.7 | 0.338 | 0.3634 | 0.4 |
| 28 | 2.38 | 18.7 | 0.360 | 0.4022 | 0.4 |
| 29 | 2.44 | 18.7 | 0.347 | 0.4187 | 0.4 |
| 30 | 2.49 | 18.7 | 0.357 | 0.4306 | 0.4 |
| 31 | 2.54 | 18.7 | 0.365 | 0.4321 | 0.5 |
| 32 | 2.59 | 18.7 | 0.338 | 0.4534 | 0.3 |
| 33 | 2.65 | 18.7 | 0.300 | 0.4373 | 0.3 |
| 34 | 2.70 | 18.6 | 0.317 | 0.4595 | 0.3 |
| 35 | 2.75 | 18.6 | 0.306 | 0.4044 | 0.3 |
| 36 | 2.81 | 18.6 | 0.283 | 0.4229 | 0.3 |
| 37 | 2.86 | 18.6 | 0.290 | 0.4455 | 0.2 |
| 38 | 2.91 | 18.6 | 0.258 | 0.4859 | 0.2 |
| 39 | 2.96 | 18.6 | 0.248 | 0.4775 | 0.2 |
| 40 | 3.01 | 18.6 | 0.269 | 0.5119 | 0.2 |
| 41 | 3.06 | 18.6 | 0.310 | 0.5713 | 0.2 |
| 42 | 3.14 | 18.5 | 0.292 | 0.5364 | 0.2 |
| 43 | 3.21 | 18.5 | 0.252 | 0.6270 | 0.1 |
| 44 | 3.34 | 18.5 | 0.289 | 0.5806 | 0.2 |
| 45 | 3.41 | 18.5 | 0.190 | 0.7050 | 0.1 |
| 46 | 3.46 | 18.5 | 0.253 | 0.7663 | 0.1 |
| 47 | 3.55 | 18.4 | 0.265 | 0.8468 | 0.1 |
| 48 | 3.63 | 18.4 | 0.253 | 0.9482 | 0.1 |
| 49 | 3.76 | 18.4 | 0.227 | 0.7245 | 0.1 |
| 50 | 3.84 | 18.4 | 0.216 | 0.7568 | 0.1 |
| 51 | 3.91 | 18.3 | 0.287 | 0.7893 | 0.2 |
| 52 | 4.01 | 18.3 | 0.286 | 0.7799 | 0.1 |
| 53 | 4.11 | 18.3 | 0.228 | 0.6796 | 0.1 |
| 54 | 4.19 | 18.2 | 0.303 | 0.6801 | 0.2 |
| 55 | 4.32 | 18.2 | 0.249 | 0.6137 | 0.2 |
| 56 | 4.38 | 18.2 | 0.234 | 0.5148 | 0.2 |
| 57 | 4.46 | 18.2 | 0.219 | 0.4185 | 0.2 |
| 58 | 4.51 | 18.1 | 0.330 | 0.3499 | 0.5 |
| 59 | 4.58 | 18.1 | 0.415 | 0.3526 | 0.8 |
| 60 | 4.67 | 18.1 | 0.161 | 0.3944 | 0.1 |
| 61 | 4.77 | 18.0 | 0.222 | 0.3140 | 0.2 |
| 62 | 4.83 | 18.0 | 0.244 | 0.3321 | 0.3 |
| 63 | 4.88 | 18.0 | 0.292 | 0.3049 | 0.6 |
| 64 | 4.93 | 18.0 | 0.222 | 0.3214 | 0.3 |
| 65 | 5.03 | 18.0 | 0.247 | 0.3659 | 0.4 |
| 66 | 5.09 | 17.9 | 0.226 | 0.3368 | 0.2 |
| 67 | 5.16 | 17.9 | 0.201 | 0.3499 | 0.1 |
| 68 | 5.26 | 17.9 | 0.363 | 0.3633 | 0.4 |
| 69 | 5.35 | 17.8 | 0.349 | 0.4796 | 0.4 |
| 70 | 5.46 | 17.8 | 0.238 | 0.3710 | 0.2 |
| 71 | 5.57 | 17.7 | 0.269 | 0.4185 | 0.2 |
| 72 | 5.66 | 17.7 | 0.221 | 0.2408 | 0.2 |
| 73 | 6.07 | 17.5 | 0.991 | 0.4027 | 3.2 |
| 74 | 6.19 | 17.5 | 1.012 | 0.3818 | 3.6 |
| 75 | 6.37 | 17.4 | 1.063 | 0.3669 | 4.5 |
| 76 | 6.51 | 17.3 | 0.721 | 0.3376 | 2.4 |
| 77 | 7.49 | 16.8 | 1.149 | 0.5756 | 2.4 |
| 78 | 8.01 | 16.5 | 1.086 | 0.5545 | 2.2 |
| 79 | 8.65 | 16.2 | 1.119 | 0.6716 | 1.9 |
| 80 | 9.07 | 15.9 | 0.814 | 0.7349 | 1.0 |
| 81 | 10.71 | 14.9 | 1.210 | 0.8483 | 1.9 |
| 82 | 10.92 | 14.8 | 1.184 | 0.6639 | 2.2 |
| 83 | 12.17 | 13.9 | 0.189 | 0.7116 | 0.0 |
| 84 | 12.25 | 13.9 | 0.073 | 0.6736 | 0.0 |

The heat capacity comes to 1.52 MJ/(m³ K), and the last column to 0.103 W/(m K). The mean mode moves at 0.44 km/s and has a width of 0.43 THz, against a mean spacing between branches of 12.27/84 = 0.15 THz. Weighted by the particle conductivity, the median speed is 1.14 km/s, the median lifetime 0.72 ps and the median mean free path 0.70 nm.

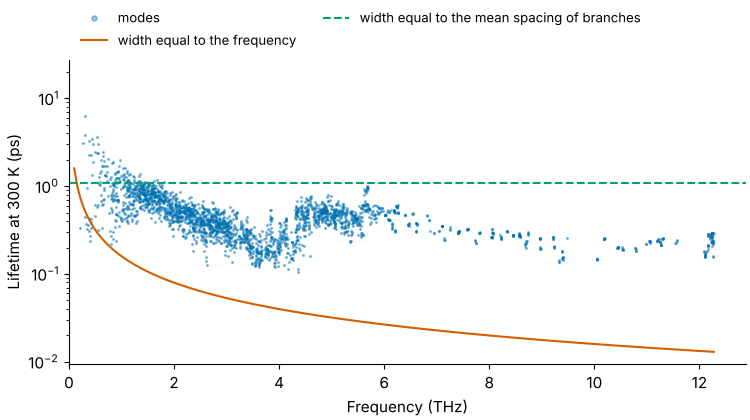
The lifetimes at 300 K of 2,500 modes of S40, picked at random from the mesh's distinct wave vectors. Modes below the dashed line overlap their neighbours, as do some above it where branches crowd. Below the solid line a mode would hardly oscillate, and 9 of those drawn lie there.

#### The conductivity

Conductivities are in W/(m K). x, y and z are the Cartesian axes in which the conventional cell's unit vectors are a = (−1.000, 0.000, 0.001), b = (−0.001, −1.000, −0.012), c = (0.041, 0.073, 0.996).

| T (K) | xx | yy | zz | yz | xz | xy | Mean as particles | Mean between branches | Mean in total | Width ÷ frequency, capped at 100%, mean by heat capacity |
| --- | --- | --- | --- | --- | --- | --- | --- | --- | --- | --- |
| 50 | 0.762 | 0.594 | 0.400 | 0.011 | −0.068 | −0.032 | 0.457 | 0.129 | 0.585 | 2.8% |
| 100 | 0.711 | 0.391 | 0.375 | 0.011 | −0.048 | −0.010 | 0.265 | 0.227 | 0.492 | 5.2% |
| 150 | 0.671 | 0.332 | 0.377 | 0.012 | −0.041 | −0.003 | 0.191 | 0.269 | 0.460 | 7.6% |
| 200 | 0.633 | 0.305 | 0.380 | 0.012 | −0.037 | 0.000 | 0.149 | 0.290 | 0.440 | 10.0% |
| 300 | 0.577 | 0.281 | 0.385 | 0.013 | −0.030 | 0.004 | 0.103 | 0.311 | 0.414 | 14.6% |
| 400 | 0.539 | 0.270 | 0.387 | 0.014 | −0.024 | 0.006 | 0.078 | 0.320 | 0.399 | 19.2% |
| 500 | 0.512 | 0.265 | 0.387 | 0.014 | −0.020 | 0.007 | 0.063 | 0.325 | 0.388 | 23.8% |
| 600 | 0.491 | 0.261 | 0.386 | 0.015 | −0.017 | 0.007 | 0.053 | 0.327 | 0.379 | 28.2% |
| 750 | 0.466 | 0.257 | 0.383 | 0.015 | −0.013 | 0.008 | 0.042 | 0.326 | 0.369 | 34.9% |
| 900 | 0.445 | 0.254 | 0.378 | 0.015 | −0.010 | 0.008 | 0.035 | 0.324 | 0.359 | 41.4% |

At 300 K the principal values are 0.279, 0.382 and 0.581, and the terms between branches give 75% of the mean. From 300 to 600 K the mean goes as T to the power −0.13, where particles with a classical heat capacity would give −1. The value at 50 K hangs on few modes, and is the least sure.

With the heat capacity C, the mean conductivity gives the diffusivity κ/C, which sets how fast a change of temperature spreads, and the effusivity √(κC), which sets how much heat a surface takes up.

| T (K) | κ (W/(m K)) | C (MJ/(m³ K)) | Diffusivity (mm²/s) | Effusivity (W √s/(m² K)) |
| --- | --- | --- | --- | --- |
| 100 | 0.492 | 1.19 | 0.412 | 770 |
| 300 | 0.414 | 1.52 | 0.272 | 790 |
| 600 | 0.379 | 1.57 | 0.241 | 770 |

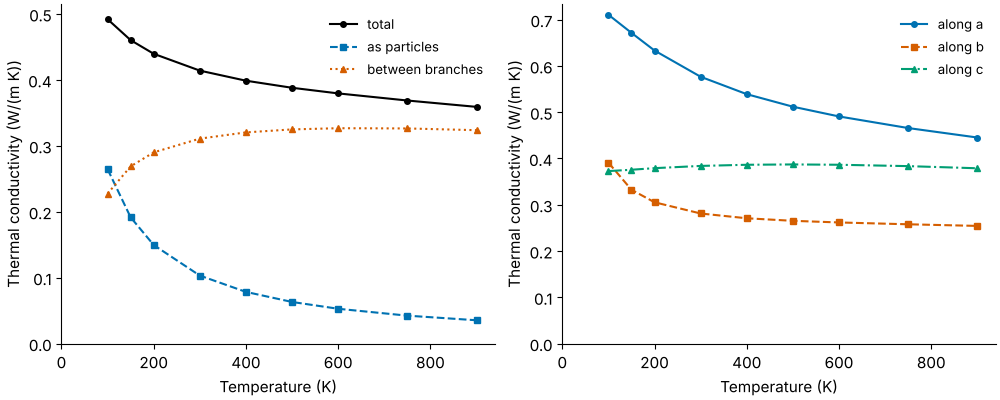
The lattice's thermal conductivity of S40, from the first run (on a mesh, with Lorentzian lines), as the mean over directions with its two parts (left), and in total along the conventional cell's axes (right).

#### Which phonons carry it

| Frequency (THz) | Particle conductivity at 300 K (mW/(m K)) |
| --- | --- |
| 0.00 to 0.61 | 22.4 |
| 0.61 to 1.23 | 22.7 |
| 1.23 to 1.84 | 16.2 |
| 1.84 to 2.46 | 6.2 |
| 2.46 to 3.07 | 3.1 |
| 3.07 to 3.68 | 1.1 |
| 3.68 to 4.30 | 0.8 |
| 4.30 to 4.91 | 2.9 |
| 4.91 to 5.52 | 2.1 |
| 5.52 to 6.14 | 3.1 |
| 6.14 to 6.75 | 8.7 |
| 6.75 to 7.37 | 3.0 |
| 7.37 to 7.98 | 2.2 |
| 7.98 to 8.59 | 2.6 |
| 8.59 to 9.21 | 1.5 |
| 9.21 to 9.82 | 0.6 |
| 9.82 to 10.43 | 0.8 |
| 10.43 to 11.05 | 2.6 |
| 11.05 to 11.66 | 0.6 |
| 11.66 to 12.28 | 0.1 |

| Mean free path up to (nm) | Share of the particle conductivity |
| --- | --- |
| 0.060 | 0.6% |
| 0.12 | 3.3% |
| 0.24 | 11.1% |
| 0.48 | 36.1% |
| 0.96 | 64.1% |
| 1.9 | 76.7% |
| 3.9 | 83.9% |
| 7.7 | 90.3% |
| 15 | 96.0% |

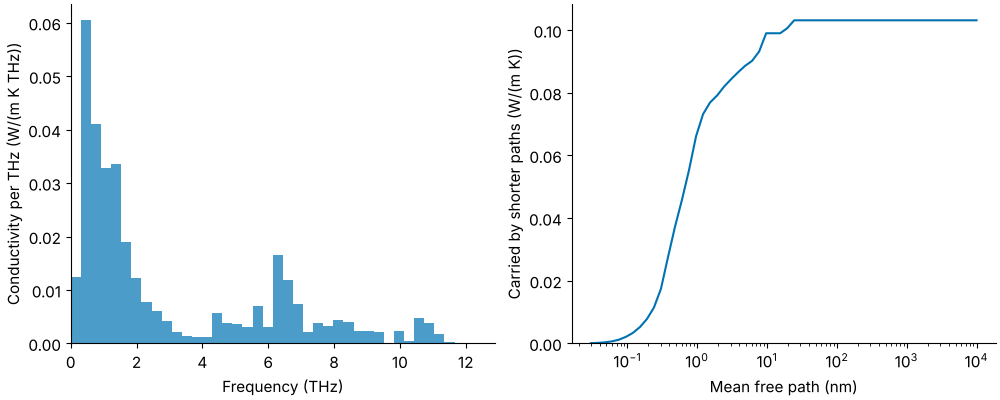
Which phonons of S40 carry the particle part of the conductivity at 300 K, by frequency (left) and accumulated over mean free path (right). Half of it comes from under 1.4 THz, and half from paths shorter than 0.70 nm.

Walls a distance L apart add a rate of about v/L to each mode. This is the mean conductivity with them, taking the terms between branches as unchanged, beside that of an isotopically pure crystal.

| T (K) | Large crystal | L = 10 nm | L = 30 nm | L = 100 nm | L = 1,000 nm | No isotopes |
| --- | --- | --- | --- | --- | --- | --- |
| 100 | 0.492 | 0.414 | 0.450 | 0.474 | 0.490 | 0.493 |
| 300 | 0.414 | 0.400 | 0.408 | 0.412 | 0.414 | 0.414 |
| 600 | 0.379 | 0.375 | 0.378 | 0.379 | 0.379 | 0.379 |

#### Convergence

At 300 K, as means over directions in W/(m K):

| Run | Wave vectors | Range of the constants (Å) | As particles | Between branches | Total |
| --- | --- | --- | --- | --- | --- |
| Main | 195 | 6.57 | 0.103 | 0.311 | 0.414 |
| Coarser mesh | 80 | 6.57 | 0.093 | 0.311 | 0.404 |
| Coarser mesh and shorter range | 80 | 5.39 | 0.122 | 0.305 | 0.428 |

The runs' differences give an error bar on the mean at 300 K. Where the finer mesh gives more, what a mesh misses is taken to go as its spacing.

| Source | Arithmetic | Change (W/(m K)) |
| --- | --- | --- |
| Mesh, carried on to an endless one | (0.414 − 0.404)/(∛(195/80) − 1) | 0.029 |
| Range of the constants | 0.428 − 0.404 | 0.024 |

The root of the sum of their squares is 0.038 W/(m K).

A finite mesh misses the longest sound waves, and relaxation times treat collisions that keep the crystal momentum as if they resisted the flow. Both tend to make the value too low, and leaving out four-phonon scattering and defects makes it too high.

### The polymorph's values

At 300 K the mean is 0.41 ± 0.04 W/(m K). That bar is the mean's alone, and covers the mesh and the range of the third-order constants, but those constants weren't tested against DFT for S40. It doesn't cover the harmonic supercell's size, four-phonon scattering, the shift of frequencies with temperature or defects, which may matter more.

At 300 K S40 conducts 0.577, 0.281 and 0.384 W/(m K) along its conventional axes a, b and c. Half of its particle part comes from mean free paths under 0.70 nm, and grains of 30 nm would bring the mean down to 0.408 W/(m K).

In S40 the modes' widths at 300 K average 15% of their frequencies, counting none as over 100%, and modes wider than their frequency hold 0.4% of the heat capacity. The theory takes the widths to be small, so the value is far rougher than its bar. This is the lattice's part alone. If it is a metal, as in the DFT that relaxed it, the electrons carry heat too and scatter the phonons, and both are left out. For these phonons DFT's structure of S40 was relaxed afresh in the learned potential, which changed it by −1.3% in volume and up to 0.45 Å in an atom's place. The phonons are those of the result, which can differ from the search's structure too. With the force constants interpolated between the supercell's own wave vectors, S40 has imaginary modes down to 0.17i THz, which are left out of any sum that meets them. At q = (1/8, 0, −3/8) in the conventional cell's reciprocal axes, interpolation gives 0.12i THz, and a supercell that holds that wave vector gives 0.31 THz. So that mode is an artefact of the interpolation. The potential has no spins, so magnetic order, its heat capacity and its coupling to the lattice are left out. In S40 45% of the rms force at 300 K isn't harmonic, so its values at that temperature and above are rough. No separate long-range electric term is added to the phonons, so the splitting of longitudinal from transverse optical modes is missing at Γ and rough near it. The values are for a perfect crystal, and assume that the phase survives at each temperature.

The terms between branches here have Lorentzian lines, which overstate the pairs of modes that lie far apart in frequency. A rough test took the modes as damped oscillators instead, with 16 wave vectors, a small supercell and the widths found before. At 300 K it lowers the mean conductivity of S40 by 10%, or 15% in the worst direction. So the values with Lorentzians are probably too high by about that much, which their bars don't cover.

## Inelastic neutron scattering of polymorph S40

The phonons here are calculated in the learned interatomic potential that was used for the structure search.

A neutron that creates a phonon loses that phonon's energy, so the scattering at each momentum transfer Q maps the spectrum. For one mode of angular frequency ω and eigenvector e, the strength is |Σ b·exp(−Q·U·Q/2)·(Q·e)/√m|²·(n + 1)·ħ/(2ω). Σ runs over the primitive cell's N atoms, b is the natural element's coherent scattering length in pymatgen's table, U the atom's mean square displacement, m its mass and n the mode's occupation. The dynamical matrix is taken at Q with the atoms' positions in its phases, so e already holds the phase factor through which the atoms interfere. S(Q, E) is the sum of the strengths in an energy bin, averaged over the directions of Q, and divided by N and by the bin's width. Modes under 0.1 THz are left out.

### Polymorph S40

The phonons are the learned potential's, from a supercell of 224 atoms. In each of 40 shells of Q, 0.25 1/Å thick, 100 vectors were drawn at random. The table gives S(Q, E) in thousandths of fm² per meV and atom, averaged over ranges of Q in 1/Å. Empty rows are skipped. Below the optical modes the scattering comes from few of the vectors, and is the least sure. Warming fills the low modes, but its thermal factor also weakens every one-phonon line, so the warm spectrum can lie under the cold one at high energies.

| Energy (meV) | 20 K, Q 0 to 2 | 20 K, Q 2 to 4 | 20 K, Q 4 to 6 | 20 K, Q 6 to 8 | 20 K, Q 8 to 10 | 300 K, Q 2 to 10 |
| --- | --- | --- | --- | --- | --- | --- |
| 0.0 to 1.3 | 1.7 | 33.5 | 71.6 | 137.2 | 242.2 | 446.3 |
| 1.3 to 2.6 | 5.5 | 57.7 | 147.5 | 280.2 | 380.9 | 621.6 |
| 2.6 to 4.0 | 3.3 | 41.7 | 107.7 | 198.5 | 312.6 | 390.2 |
| 4.0 to 5.3 | 5.3 | 50.1 | 135.4 | 234.0 | 378.0 | 391.5 |
| 5.3 to 6.6 | 5.2 | 52.0 | 129.0 | 234.2 | 344.5 | 332.0 |
| 6.6 to 7.9 | 4.9 | 44.4 | 115.1 | 204.2 | 297.1 | 258.8 |
| 7.9 to 9.2 | 4.6 | 37.8 | 101.5 | 172.6 | 267.3 | 201.0 |
| 9.2 to 10.6 | 4.6 | 33.3 | 87.9 | 153.9 | 229.8 | 158.5 |
| 10.6 to 11.9 | 4.3 | 31.7 | 85.4 | 148.4 | 216.4 | 136.3 |
| 11.9 to 13.2 | 3.6 | 23.4 | 62.2 | 113.0 | 166.0 | 95.9 |
| 13.2 to 14.5 | 2.6 | 15.9 | 42.7 | 73.1 | 106.9 | 61.9 |
| 14.5 to 15.8 | 2.3 | 13.2 | 35.1 | 60.5 | 90.9 | 44.5 |
| 15.8 to 17.2 | 2.5 | 13.8 | 36.3 | 68.5 | 100.9 | 44.4 |
| 17.2 to 18.5 | 3.8 | 21.1 | 55.7 | 99.9 | 141.8 | 62.5 |
| 18.5 to 19.8 | 3.5 | 22.8 | 58.2 | 101.5 | 147.5 | 66.1 |
| 19.8 to 21.1 | 4.0 | 24.3 | 63.1 | 113.2 | 159.4 | 68.5 |
| 21.1 to 22.4 | 2.7 | 13.3 | 34.3 | 59.1 | 91.7 | 34.5 |
| 22.4 to 23.8 | 2.6 | 12.6 | 32.7 | 57.5 | 84.9 | 32.0 |
| 23.8 to 25.1 | 1.2 | 5.2 | 13.8 | 24.7 | 33.1 | 13.7 |
| 25.1 to 26.4 | 0.6 | 3.2 | 9.6 | 14.9 | 24.9 | 9.8 |
| 26.4 to 27.7 | 0.3 | 3.1 | 9.7 | 15.1 | 19.3 | 9.5 |
| 27.7 to 29.0 | 0.2 | 2.1 | 6.4 | 8.8 | 12.5 | 5.9 |
| 29.0 to 30.4 | 0.2 | 2.5 | 7.0 | 13.2 | 17.0 | 7.4 |
| 30.4 to 31.7 | 0.2 | 3.5 | 9.2 | 15.4 | 20.7 | 9.1 |
| 31.7 to 33.0 | 0.2 | 2.4 | 6.2 | 12.3 | 16.3 | 6.6 |
| 33.0 to 34.3 | 0.5 | 5.5 | 12.3 | 20.6 | 32.6 | 12.3 |
| 34.3 to 35.6 | 0.3 | 4.0 | 9.2 | 17.3 | 23.0 | 9.3 |
| 35.6 to 37.0 | 0.3 | 4.1 | 8.7 | 16.2 | 23.4 | 8.9 |
| 37.0 to 38.3 | 0.2 | 2.2 | 5.9 | 11.5 | 15.3 | 5.9 |
| 38.3 to 39.6 | 0.3 | 4.3 | 7.4 | 15.0 | 22.5 | 8.4 |
| 39.6 to 40.9 | 0.0 | 0.8 | 1.6 | 2.6 | 4.2 | 1.6 |
| 40.9 to 42.2 | 0.3 | 1.9 | 3.7 | 6.9 | 12.3 | 4.0 |
| 42.2 to 43.5 | 0.2 | 1.7 | 3.0 | 6.6 | 9.2 | 3.4 |
| 43.5 to 44.9 | 0.3 | 1.7 | 3.5 | 6.1 | 9.5 | 3.4 |
| 44.9 to 46.2 | 0.3 | 1.5 | 5.0 | 10.8 | 11.9 | 4.8 |
| 46.2 to 47.5 | 0.6 | 2.9 | 6.9 | 12.6 | 18.0 | 6.5 |
| 47.5 to 48.8 | 0.2 | 1.5 | 3.9 | 5.4 | 7.5 | 3.0 |
| 48.8 to 50.1 | 0.3 | 1.1 | 2.4 | 3.8 | 7.5 | 2.3 |
| 50.1 to 51.5 | 1.9 | 8.8 | 22.6 | 43.6 | 63.9 | 22.1 |

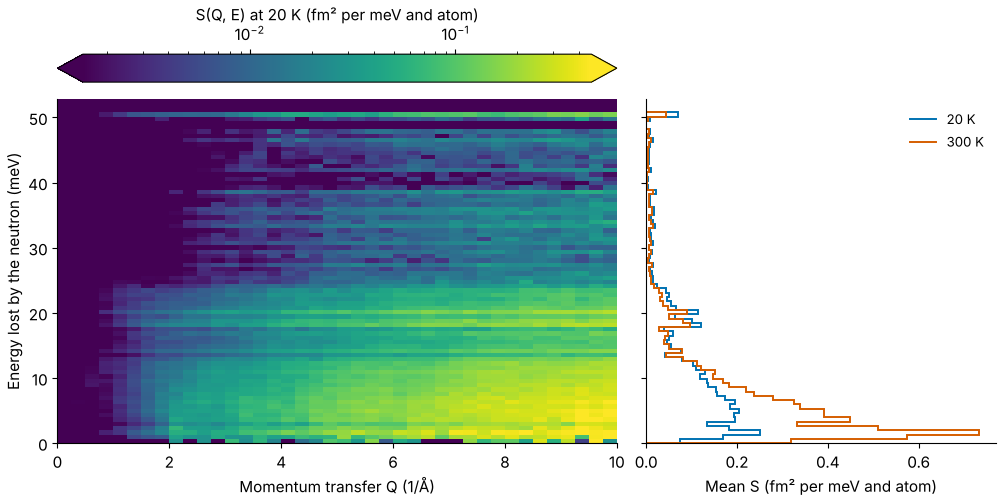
The coherent one-phonon scattering by a powder of S40 at 20 K (left, on a logarithmic scale), and its mean over Q from 2 to 10 1/Å at two temperatures (right). The speckle comes from sampling 100 vectors in each shell of Q.

These are the peaks of the mean spectrum at 20 K. A peak is a bin, 0.66 meV wide, that stands over three combined standard errors above the dip between it and any higher one. The search starts after the first bin that lies wholly above 0.1 THz, and at most the ten highest are listed.

| Energy (meV) | THz | S (fm² per meV and atom) | Standard error of S over ten batches of directions |
| --- | --- | --- | --- |
| 1.6 | 0.40 | 0.2498 | ±0.0080 |
| 4.9 | 1.20 | 0.2047 | ±0.0037 |
| 10.9 | 2.63 | 0.1305 | ±0.0023 |
| 14.2 | 3.43 | 0.0773 | ±0.0012 |
| 16.8 | 4.07 | 0.0599 | ±0.0009 |
| 18.1 | 4.39 | 0.1204 | ±0.0034 |
| 20.1 | 4.87 | 0.1151 | ±0.0019 |
| 22.8 | 5.50 | 0.0506 | ±0.0008 |
| 38.6 | 9.33 | 0.0205 | ±0.0012 |
| 50.5 | 12.21 | 0.0695 | ±0.0019 |

### Limits

As a test, six supercells were drawn from the harmonic phonons' own distribution of displacements, with zero-point motion. This is the rms force that the harmonic constants miss in them, as a share of the whole, at the first of 100, 300 and 600 K where it passes 40%. A large share need not shift an element's mean frequency much.

| T (K) | All atoms of S40 | F | Mn | As | Te |
| --- | --- | --- | --- | --- | --- |
| 300 | 45% | 34% | 38% | 53% | 48% |

The bars cover the sampling alone. Incoherent scattering, absorption, scattering by several phonons and the modes' widths are left out, as is which Q and E an instrument can reach. For these phonons DFT's structure of S40 was relaxed afresh in the learned potential, which changed it by −1.3% in volume and up to 0.45 Å in an atom's place. The phonons are those of the result, which can differ from the search's structure too. With the force constants interpolated between the supercell's own wave vectors, S40 has imaginary modes down to 0.17i THz, which are left out of any sum that meets them. At q = (1/8, 0, −3/8) in the conventional cell's reciprocal axes, interpolation gives 0.12i THz, and a supercell that holds that wave vector gives 0.31 THz. So that mode is an artefact of the interpolation. In S40 45% of the rms force at 300 K isn't harmonic, so its values at that temperature and above are rough. No separate long-range electric term is added to the phonons, so the splitting of longitudinal from transverse optical modes is missing at Γ and rough near it. The potential has no spins, and magnetic scattering is left out.

## Powder patterns and thermal motion of polymorph S40

DFT here is VASP in r²SCAN+rVV10.

The phonons here are calculated in the learned interatomic potential that was used for the structure search.

A powder pattern is how a laboratory would recognise the phase. The lines' places follow from the cell by Bragg's law, λ = 2d sin θ, and their strengths from the structure factor F = Σ f·exp(−2π² g·U·g)·exp(2πi g·r), summed over the atoms. Here g is the reciprocal vector of length 1/d, r an atom's place, U its tensor of mean square displacements, and f its scattering strength. For X-rays f starts at the atomic number and falls with sin θ/λ, and for neutrons it's a fixed length, which doesn't grow with the atomic number. Both come from standard tables for neutral, natural atoms. The wavelength is set to λ = 1.5406 Å (copper Kα₁) throughout.

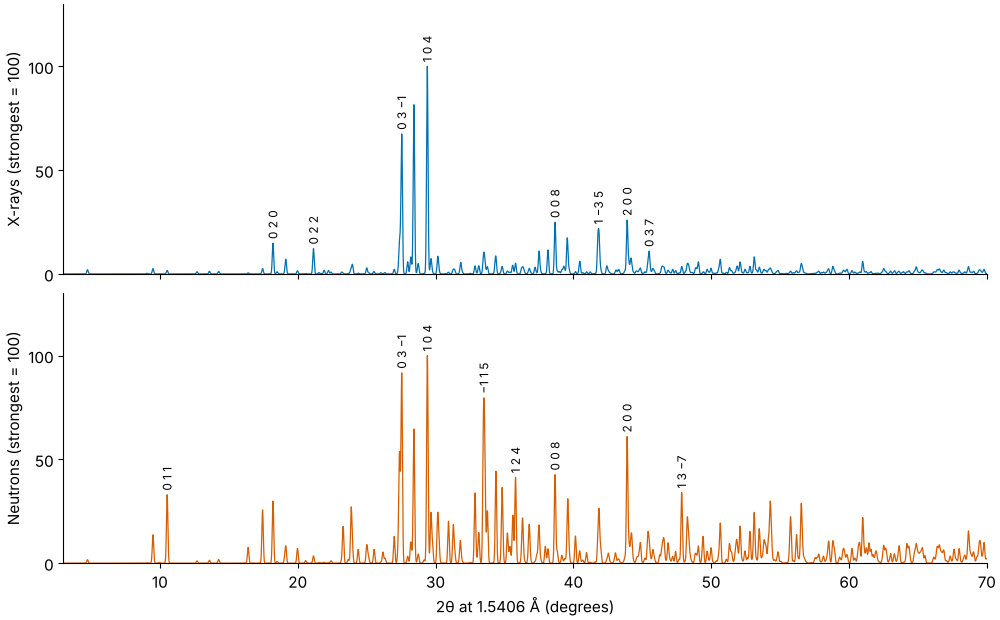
The calculated powder pattern of S40, for X-rays (top) and neutrons (bottom). Lines are given a full width of 0.12°, and some strong peaks are labelled, in the conventional cell of S40, by the reflection that adds the most at their top.

### Polymorph S40

DFT's static cell, in P1, has a = 4.128, b = 9.729 and c = 18.461 Å, with α = 94.8°, β = 91.8° and γ = 90.3°. The thermal strain comes from the learned potential's phonons in twelve strained cells. To first order it is the elastic compliance times Σ E·γ/V, where E is a mode's energy with its zero-point part, γ its Grüneisen tensor and V the volume. At 300 K that gives −0.09%, 0.34% and 1.09% along a, b and c. The cell then has a = 4.125, b = 9.764 and c = 18.664 Å, with α = 93.8°, β = 91.8° and γ = 91.4°, which is 1.5% larger in volume. The fractional coordinates are left as DFT's.

#### Thermal motion

An atom of mass m has U = Σ E·e·e*/(m·ω²), averaged over the mesh's wave vectors and summed over the branches, where E is a mode's energy with its zero-point part and e the atom's part of its eigenvector. These come from the learned potential's harmonic phonons, on a mesh of 18×8×4. A finite mesh misses a little of the longest waves' motion. At 300 K the distinct sites have the following, in Å², with B = 8π²U for the mean.

| Element and Wyckoff letter | x | y | z | Least U | Middle | Greatest | Mean U | B |
| --- | --- | --- | --- | --- | --- | --- | --- | --- |
| F a | 0.7826 | 0.7168 | 0.7087 | 0.0108 | 0.0161 | 0.0275 | 0.0181 | 1.43 |
| F a | 0.2984 | 0.7294 | 0.7923 | 0.0108 | 0.0181 | 0.0279 | 0.0190 | 1.50 |
| F a | 0.6487 | 0.2583 | 0.1958 | 0.0107 | 0.0160 | 0.0289 | 0.0185 | 1.46 |
| F a | 0.1633 | 0.2472 | 0.2802 | 0.0119 | 0.0142 | 0.0284 | 0.0181 | 1.43 |
| Mn a | 0.2757 | 0.6991 | 0.6769 | 0.0113 | 0.0181 | 0.0245 | 0.0180 | 1.42 |
| Mn a | 0.8020 | 0.7472 | 0.8238 | 0.0120 | 0.0168 | 0.0249 | 0.0179 | 1.41 |
| Mn a | 0.1483 | 0.2493 | 0.1660 | 0.0109 | 0.0135 | 0.0308 | 0.0184 | 1.45 |
| Mn a | 0.6671 | 0.2554 | 0.3135 | 0.0122 | 0.0166 | 0.0214 | 0.0167 | 1.32 |
| As a | 0.7413 | 0.3643 | 0.5665 | 0.0158 | 0.0203 | 0.0279 | 0.0214 | 1.69 |
| As a | 0.2388 | 0.0840 | 0.9179 | 0.0137 | 0.0157 | 0.0802 | 0.0365 | 2.88 |
| As a | 0.7401 | 0.8718 | 0.0696 | 0.0157 | 0.0239 | 0.0528 | 0.0308 | 2.43 |
| As a | 0.2373 | 0.5767 | 0.4318 | 0.0148 | 0.0242 | 0.0257 | 0.0216 | 1.70 |
| Te a | 0.1638 | 0.8046 | 0.9622 | 0.0126 | 0.0192 | 0.0449 | 0.0256 | 2.02 |
| Te a | 0.7810 | 0.4470 | 0.8232 | 0.0139 | 0.0174 | 0.0464 | 0.0259 | 2.05 |
| Te a | 0.2914 | 0.4096 | 0.6710 | 0.0130 | 0.0136 | 0.0235 | 0.0167 | 1.32 |
| Te a | 0.7220 | 0.0158 | 0.5488 | 0.0157 | 0.0181 | 0.0300 | 0.0213 | 1.68 |
| Te a | 0.2591 | 0.9915 | 0.6587 | 0.0150 | 0.0187 | 0.0591 | 0.0309 | 2.44 |
| Te a | 0.7760 | 0.6308 | 0.5385 | 0.0139 | 0.0182 | 0.0245 | 0.0189 | 1.49 |
| Te a | 0.7778 | 0.0364 | 0.8136 | 0.0128 | 0.0149 | 0.0240 | 0.0172 | 1.36 |
| Te a | 0.2751 | 0.3808 | 0.9260 | 0.0141 | 0.0242 | 0.0337 | 0.0240 | 1.90 |
| Te a | 0.2762 | 0.3064 | 0.4491 | 0.0132 | 0.0156 | 0.0226 | 0.0171 | 1.35 |
| Te a | 0.7133 | 0.9526 | 0.3072 | 0.0156 | 0.0176 | 0.0601 | 0.0311 | 2.46 |
| Te a | 0.1944 | 0.9565 | 0.1764 | 0.0138 | 0.0227 | 0.0249 | 0.0205 | 1.61 |
| Te a | 0.7031 | 0.5974 | 0.0817 | 0.0147 | 0.0179 | 0.0231 | 0.0186 | 1.47 |
| Te a | 0.1944 | 0.5656 | 0.1954 | 0.0153 | 0.0198 | 0.0272 | 0.0208 | 1.64 |
| Te a | 0.8454 | 0.2141 | 0.0250 | 0.0121 | 0.0167 | 0.0453 | 0.0247 | 1.95 |
| Te a | 0.7353 | 0.5443 | 0.3180 | 0.0127 | 0.0133 | 0.0229 | 0.0163 | 1.29 |
| Te a | 0.2384 | 0.9134 | 0.4197 | 0.0164 | 0.0186 | 0.0531 | 0.0294 | 2.32 |

| T (K) | Mean U of F | Mean U of Mn | Mean U of As | Mean U of Te |
| --- | --- | --- | --- | --- |
| 0 | 0.0045 | 0.0027 | 0.0026 | 0.0020 |
| 100 | 0.0077 | 0.0065 | 0.0096 | 0.0078 |
| 200 | 0.0128 | 0.0120 | 0.0185 | 0.0150 |
| 300 | 0.0184 | 0.0177 | 0.0276 | 0.0224 |
| 400 | 0.0242 | 0.0235 | 0.0367 | 0.0299 |
| 600 | 0.0358 | 0.0351 | 0.0549 | 0.0447 |
| 900 | 0.0535 | 0.0526 | 0.0822 | 0.0670 |

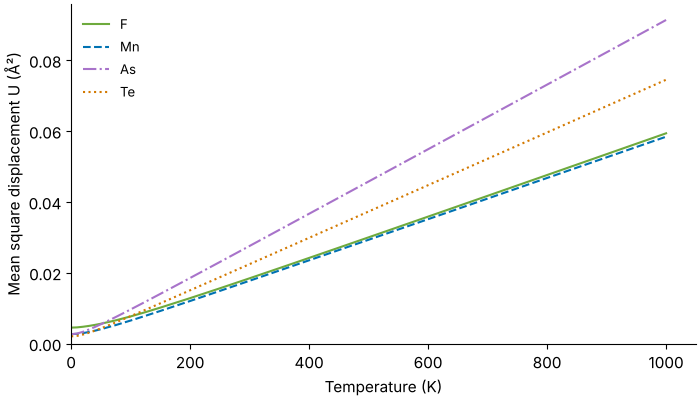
The harmonic mean square displacement along one direction in S40, averaged over directions and over each element's atoms. What remains at 0 K is zero-point motion.

#### The strongest X-ray line, worked through

For 1 0 4, d = 3.0358 Å, so 2θ = 29.40° and sin θ/λ = 0.1647 per Å. Each element's sum is over its atoms in the calculated cell of 28, and holds their phases and thermal factors.

| Element | f (electrons) | Sum, real part | Imaginary part |
| --- | --- | --- | --- |
| F | 7.32 | −2.757 | 0.898 |
| Mn | 20.23 | 2.984 | −0.907 |
| As | 27.67 | 3.655 | −0.574 |
| Te | 43.87 | 14.263 | −2.253 |

Adding f times each sum gives |F| = 777.4 electrons. The line's strength is |F|² times the number of equivalent reflections, 2, times the Lorentz and polarisation factor (1 + cos²2θ)/(sin²θ·cos θ) = 28.2. Neutrons have the same form without the factor 1 + cos²2θ.

#### Lines

From 2θ = 3.1° to 70°, 386 distinct reflections reach 1% of the strongest for X-rays or for neutrons. These are the 150 strongest. Reflections that overlap are listed apart.

| h k l | d (Å) | 2θ (°) | Equivalents | X-ray F (electrons) | X-ray strength (strongest = 100) | Neutron F (fm) | Neutron strength (strongest = 100) |
| --- | --- | --- | --- | --- | --- | --- | --- |
| 0 0 2 | 9.3057 | 9.50 | 2 | 41.1 | 2.9 | 11.4 | 15.3 |
| 0 1 1 | 8.3974 | 10.53 | 2 | 37.1 | 1.9 | 19.6 | 36.9 |
| 0 1 −3 | 5.4012 | 16.40 | 2 | 33.1 | 0.6 | 14.5 | 8.5 |
| 0 1 3 | 5.0783 | 17.45 | 2 | 77.3 | 2.9 | 28.5 | 28.7 |
| 0 2 0 | 4.8692 | 18.20 | 2 | 190.9 | 16.4 | 32.0 | 33.5 |
| 0 2 1 | 4.6342 | 19.14 | 2 | 137.9 | 7.7 | 17.0 | 8.5 |
| 0 2 −2 | 4.4399 | 19.98 | 2 | 68.3 | 1.7 | 17.1 | 8.0 |
| 0 2 2 | 4.1987 | 21.14 | 2 | 202.2 | 13.5 | 12.7 | 3.9 |
| 1 0 −2 | 3.8152 | 23.30 | 2 | 29.2 | 0.2 | 31.1 | 19.5 |
| 1 0 2 | 3.7232 | 23.88 | 2 | 7.3 | 0.0 | 36.4 | 25.5 |
| 0 2 3 | 3.7099 | 23.97 | 2 | 139.3 | 4.9 | 20.1 | 7.7 |
| 1 1 1 | 3.6466 | 24.39 | 2 | 40.8 | 0.4 | 20.0 | 7.4 |
| 0 1 −5 | 3.5585 | 25.00 | 2 | 108.6 | 2.8 | 22.4 | 8.9 |
| 0 2 −4 | 3.4842 | 25.55 | 2 | 16.5 | 0.1 | 19.7 | 6.6 |
| 0 1 5 | 3.4007 | 26.18 | 2 | 31.0 | 0.2 | 19.2 | 6.0 |
| 1 1 −3 | 3.2994 | 27.00 | 2 | 111.4 | 2.5 | 30.8 | 14.4 |
| −1 1 3 | 3.2655 | 27.29 | 2 | 59.9 | 0.7 | 21.1 | 6.6 |
| 0 2 4 | 3.2553 | 27.38 | 2 | 265.6 | 13.6 | 44.0 | 28.7 |
| 1 −1 3 | 3.2540 | 27.39 | 2 | 29.9 | 0.2 | 41.4 | 25.4 |
| 0 3 0 | 3.2461 | 27.45 | 2 | 235.9 | 10.7 | 29.1 | 12.5 |
| 0 3 −1 | 3.2353 | 27.55 | 2 | 618.7 | 72.7 | 82.6 | 100.0 |
| 1 −2 0 | 3.1867 | 27.98 | 2 | 188.8 | 6.6 | 16.3 | 3.8 |
| 0 3 1 | 3.1617 | 28.20 | 2 | 221.1 | 8.8 | 28.0 | 11.0 |
| 1 1 3 | 3.1386 | 28.41 | 2 | 26.3 | 0.1 | 27.9 | 10.8 |
| 1 0 −4 | 3.1369 | 28.43 | 2 | 703.5 | 87.9 | 65.0 | 58.4 |
| 0 3 −2 | 3.1319 | 28.48 | 2 | 139.8 | 3.5 | 17.5 | 4.2 |
| 1 0 4 | 3.0358 | 29.40 | 2 | 777.4 | 100.0 | 80.5 | 83.9 |
| 1 −2 2 | 3.0325 | 29.43 | 2 | 278.1 | 12.8 | 50.0 | 32.3 |
| 1 2 −2 | 3.0089 | 29.67 | 2 | 186.5 | 5.6 | 39.2 | 19.6 |
| 1 1 −4 | 3.0089 | 29.67 | 2 | 104.2 | 1.8 | 22.0 | 6.2 |
| −1 2 2 | 2.9975 | 29.78 | 2 | 31.6 | 0.2 | 26.4 | 8.8 |
| −1 1 4 | 2.9633 | 30.13 | 2 | 102.5 | 1.6 | 26.8 | 8.9 |
| 0 3 −3 | 2.9600 | 30.17 | 2 | 223.4 | 7.8 | 38.4 | 18.2 |
| 1 −1 4 | 2.9519 | 30.25 | 2 | 92.0 | 1.3 | 26.7 | 8.8 |
| 1 2 2 | 2.8880 | 30.94 | 2 | 77.7 | 0.9 | 43.9 | 22.7 |
| 1 −2 3 | 2.8567 | 31.29 | 2 | 124.9 | 2.3 | 41.2 | 19.6 |
| 1 1 4 | 2.8475 | 31.39 | 2 | 120.2 | 2.1 | 22.6 | 5.8 |
| −1 2 3 | 2.8130 | 31.79 | 2 | 94.7 | 1.3 | 28.6 | 9.1 |
| 1 0 −5 | 2.8089 | 31.83 | 2 | 195.2 | 5.3 | 19.7 | 4.3 |
| 1 1 −5 | 2.7234 | 32.86 | 2 | 176.4 | 4.1 | 58.6 | 36.1 |
| 1 2 3 | 2.7048 | 33.09 | 2 | 89.7 | 1.0 | 21.7 | 4.9 |
| 0 2 −6 | 2.7006 | 33.15 | 2 | 170.7 | 3.7 | 35.9 | 13.3 |
| −1 1 5 | 2.6750 | 33.47 | 2 | 258.4 | 8.4 | 79.3 | 63.8 |
| 1 2 −4 | 2.6690 | 33.55 | 2 | 235.1 | 6.9 | 71.3 | 51.5 |
| 1 −1 5 | 2.6645 | 33.61 | 2 | 121.0 | 1.8 | 41.9 | 17.7 |
| 1 −2 4 | 2.6527 | 33.76 | 2 | 173.0 | 3.7 | 52.8 | 27.8 |
| −1 2 4 | 2.6062 | 34.38 | 2 | 245.4 | 7.1 | 71.6 | 49.5 |
| 1 1 5 | 2.5741 | 34.83 | 2 | 177.5 | 3.6 | 63.2 | 37.7 |
| 1 −3 1 | 2.5700 | 34.88 | 2 | 80.1 | 0.7 | 24.2 | 5.5 |
| −1 3 1 | 2.5467 | 35.21 | 2 | 116.2 | 1.5 | 41.6 | 16.0 |
| 0 3 −5 | 2.5332 | 35.41 | 2 | 87.1 | 0.8 | 30.2 | 8.4 |
| 1 3 −1 | 2.5204 | 35.59 | 2 | 132.8 | 1.9 | 31.9 | 9.2 |
| 1 0 −6 | 2.5186 | 35.62 | 2 | 91.1 | 0.9 | 41.3 | 15.5 |
| 1 2 4 | 2.5058 | 35.81 | 2 | 230.7 | 5.7 | 71.1 | 45.4 |
| 1 3 1 | 2.4721 | 36.31 | 2 | 126.3 | 1.7 | 49.8 | 21.7 |
| 1 −2 5 | 2.4437 | 36.75 | 2 | 95.5 | 0.9 | 24.9 | 5.3 |
| 1 0 6 | 2.4400 | 36.81 | 2 | 150.7 | 2.3 | 45.4 | 17.6 |
| 1 −1 6 | 2.4062 | 37.34 | 2 | 41.4 | 0.2 | 22.6 | 4.3 |
| −1 2 5 | 2.3984 | 37.47 | 2 | 119.9 | 1.4 | 29.8 | 7.3 |
| 0 4 −2 | 2.3955 | 37.51 | 2 | 252.8 | 6.2 | 40.9 | 13.8 |
| 1 3 −3 | 2.3953 | 37.52 | 2 | 218.5 | 4.7 | 9.4 | 0.7 |
| 0 3 5 | 2.3681 | 37.97 | 2 | 42.9 | 0.2 | 33.5 | 9.0 |
| −1 3 3 | 2.3566 | 38.16 | 2 | 369.6 | 12.8 | 31.1 | 7.7 |
| 0 0 8 | 2.3264 | 38.67 | 2 | 548.7 | 27.4 | 76.6 | 45.8 |
| 0 4 2 | 2.3171 | 38.83 | 2 | 125.0 | 1.4 | 27.6 | 5.9 |
| 0 1 −8 | 2.2983 | 39.16 | 2 | 158.7 | 2.2 | 23.4 | 4.2 |
| 1 3 3 | 2.2766 | 39.55 | 2 | 453.9 | 17.9 | 36.4 | 9.9 |
| 1 2 −6 | 2.2739 | 39.60 | 2 | 155.1 | 2.1 | 60.3 | 27.1 |
| 1 −2 6 | 2.2441 | 40.15 | 2 | 121.9 | 1.2 | 44.8 | 14.6 |
| −1 3 4 | 2.2269 | 40.47 | 2 | 255.4 | 5.4 | 22.9 | 3.8 |
| −1 2 6 | 2.2020 | 40.95 | 2 | 94.5 | 0.7 | 25.9 | 4.7 |
| 1 3 −5 | 2.1603 | 41.78 | 2 | 469.3 | 16.9 | 39.8 | 10.8 |
| 0 2 −8 | 2.1569 | 41.85 | 2 | 148.0 | 1.7 | 31.2 | 6.6 |
| 1 −3 5 | 2.1560 | 41.87 | 2 | 463.0 | 16.4 | 54.1 | 19.8 |
| 1 3 4 | 2.1503 | 41.98 | 2 | 173.2 | 2.3 | 33.2 | 7.4 |
| 0 3 −7 | 2.1290 | 42.42 | 2 | 236.8 | 4.2 | 15.6 | 1.6 |
| 1 2 6 | 2.1238 | 42.53 | 2 | 141.8 | 1.5 | 27.2 | 4.9 |
| 0 4 4 | 2.0993 | 43.05 | 2 | 94.8 | 0.6 | 28.2 | 5.1 |
| 2 0 0 | 2.0607 | 43.90 | 2 | 637.5 | 27.9 | 101.0 | 63.5 |
| 2 0 −1 | 2.0556 | 44.02 | 2 | 221.5 | 3.3 | 30.1 | 5.6 |
| −1 4 2 | 2.0487 | 44.17 | 2 | 313.1 | 6.6 | 35.0 | 7.5 |
| 0 2 8 | 2.0458 | 44.24 | 2 | 197.7 | 2.6 | 43.8 | 11.8 |
| −2 1 1 | 2.0188 | 44.86 | 2 | 146.5 | 1.4 | 34.5 | 7.1 |
| 0 1 9 | 1.9955 | 45.41 | 2 | 266.3 | 4.5 | 47.6 | 13.3 |
| 1 4 2 | 1.9920 | 45.50 | 2 | 276.1 | 4.8 | 20.4 | 2.4 |
| 0 3 7 | 1.9916 | 45.51 | 2 | 295.6 | 5.5 | 32.4 | 6.1 |
| 1 −4 4 | 1.9609 | 46.26 | 2 | 80.3 | 0.4 | 27.9 | 4.4 |
| 1 2 7 | 1.9551 | 46.41 | 2 | 162.7 | 1.6 | 30.0 | 5.1 |
| 0 5 −1 | 1.9509 | 46.51 | 2 | 136.0 | 1.1 | 32.2 | 5.8 |
| 1 4 −4 | 1.9481 | 46.58 | 2 | 127.7 | 1.0 | 31.5 | 5.6 |
| 0 5 0 | 1.9477 | 46.59 | 2 | 181.2 | 2.0 | 28.2 | 4.5 |
| −2 1 3 | 1.9370 | 46.87 | 2 | 153.2 | 1.4 | 36.8 | 7.5 |
| 2 −2 0 | 1.9156 | 47.42 | 2 | 171.8 | 1.7 | 31.6 | 5.5 |
| −1 4 4 | 1.8994 | 47.85 | 2 | 132.9 | 1.0 | 53.7 | 15.5 |
| 1 3 −7 | 1.8989 | 47.87 | 2 | 226.7 | 2.9 | 64.7 | 22.5 |
| 1 −3 7 | 1.8843 | 48.26 | 2 | 288.9 | 4.6 | 64.0 | 21.6 |
| 0 5 2 | 1.8809 | 48.35 | 2 | 177.8 | 1.7 | 29.9 | 4.7 |
| 2 2 0 | 1.8804 | 48.37 | 2 | 199.2 | 2.2 | 36.7 | 7.1 |
| 0 4 6 | 1.8549 | 49.07 | 2 | 340.8 | 6.2 | 41.3 | 8.8 |
| 1 4 4 | 1.8431 | 49.41 | 2 | 71.8 | 0.3 | 49.2 | 12.3 |
| 0 5 3 | 1.8232 | 49.99 | 2 | 137.1 | 1.0 | 29.6 | 4.4 |
| 0 3 −9 | 1.8004 | 50.66 | 2 | 380.0 | 7.2 | 63.9 | 19.9 |
| 1 −5 2 | 1.7628 | 51.82 | 2 | 172.5 | 1.4 | 40.7 | 7.8 |
| 2 −3 0 | 1.7605 | 51.90 | 2 | 275.8 | 3.6 | 39.4 | 7.3 |
| 2 −3 1 | 1.7541 | 52.10 | 2 | 347.2 | 5.6 | 59.9 | 16.7 |
| 1 −5 3 | 1.7320 | 52.82 | 2 | 244.7 | 2.7 | 47.5 | 10.3 |
| 1 5 1 | 1.7241 | 53.08 | 2 | 109.0 | 0.5 | 32.6 | 4.8 |
| 2 3 −1 | 1.7225 | 53.13 | 2 | 441.9 | 8.7 | 72.8 | 23.9 |
| 1 5 −3 | 1.7123 | 53.47 | 2 | 240.3 | 2.5 | 56.6 | 14.3 |
| 2 2 4 | 1.7103 | 53.54 | 2 | 164.2 | 1.2 | 31.1 | 4.3 |
| 0 2 10 | 1.7004 | 53.87 | 2 | 100.2 | 0.4 | 38.0 | 6.4 |
| 2 −3 3 | 1.6975 | 53.97 | 2 | 177.5 | 1.4 | 37.8 | 6.3 |
| 0 3 9 | 1.6928 | 54.14 | 2 | 154.4 | 1.0 | 33.2 | 4.8 |
| 0 0 11 | 1.6919 | 54.17 | 2 | 136.9 | 0.8 | 32.3 | 4.5 |
| 1 −5 4 | 1.6887 | 54.28 | 2 | 189.3 | 1.5 | 59.4 | 15.4 |
| −1 5 3 | 1.6886 | 54.28 | 2 | 157.2 | 1.0 | 53.7 | 12.6 |
| 0 1 −11 | 1.6864 | 54.36 | 2 | 154.9 | 1.0 | 51.9 | 11.7 |
| 2 3 2 | 1.6722 | 54.86 | 2 | 199.3 | 1.6 | 34.5 | 5.1 |
| 0 1 11 | 1.6482 | 55.73 | 2 | 110.4 | 0.5 | 46.6 | 9.1 |
| 1 5 3 | 1.6468 | 55.78 | 2 | 168.4 | 1.1 | 65.5 | 17.9 |
| 1 −5 5 | 1.6357 | 56.19 | 2 | 101.9 | 0.4 | 38.3 | 6.0 |
| −1 5 4 | 1.6356 | 56.19 | 2 | 166.1 | 1.1 | 47.4 | 9.3 |
| 0 4 8 | 1.6276 | 56.49 | 2 | 143.8 | 0.8 | 32.8 | 4.4 |
| 2 −2 6 | 1.6270 | 56.52 | 2 | 225.5 | 2.0 | 37.4 | 5.7 |
| 1 5 −5 | 1.6264 | 56.54 | 2 | 172.8 | 1.2 | 67.1 | 18.4 |
| 0 5 −7 | 1.6247 | 56.60 | 2 | 234.1 | 2.1 | 41.8 | 7.1 |
| 2 −4 2 | 1.5755 | 58.54 | 2 | 205.9 | 1.5 | 40.4 | 6.3 |
| 2 0 −8 | 1.5685 | 58.83 | 2 | 321.6 | 3.7 | 50.9 | 9.9 |
| 1 5 5 | 1.5355 | 60.22 | 2 | 166.7 | 0.9 | 40.4 | 6.0 |
| 0 5 7 | 1.5227 | 60.78 | 2 | 150.0 | 0.7 | 44.9 | 7.4 |
| 2 0 8 | 1.5179 | 60.99 | 2 | 449.8 | 6.6 | 80.3 | 23.4 |
| 0 2 −12 | 1.5077 | 61.45 | 2 | 134.0 | 0.6 | 54.2 | 10.6 |
| 2 2 −8 | 1.5044 | 61.60 | 2 | 180.6 | 1.0 | 41.4 | 6.1 |
| 2 0 −9 | 1.4844 | 62.52 | 2 | 266.8 | 2.2 | 45.7 | 7.3 |
| −2 2 8 | 1.4817 | 62.65 | 2 | 162.2 | 0.8 | 38.9 | 5.3 |
| −2 1 9 | 1.4609 | 63.64 | 2 | 169.1 | 0.8 | 38.1 | 5.0 |
| 0 2 12 | 1.4496 | 64.20 | 2 | 147.5 | 0.6 | 51.4 | 8.9 |
| 1 0 12 | 1.4360 | 64.88 | 2 | 262.3 | 2.0 | 42.6 | 6.0 |
| 1 2 −12 | 1.4271 | 65.34 | 2 | 147.9 | 0.6 | 38.7 | 4.9 |
| 2 1 9 | 1.4076 | 66.35 | 2 | 179.0 | 0.9 | 36.5 | 4.3 |
| −2 4 6 | 1.4065 | 66.41 | 2 | 216.5 | 1.3 | 37.4 | 4.5 |
| 2 3 7 | 1.4039 | 66.55 | 2 | 267.0 | 1.9 | 42.0 | 5.6 |
| 2 5 −1 | 1.4011 | 66.70 | 2 | 152.9 | 0.6 | 36.5 | 4.3 |
| −2 3 8 | 1.3980 | 66.87 | 2 | 255.5 | 1.7 | 39.4 | 4.9 |
| −1 2 12 | 1.3843 | 67.62 | 2 | 149.4 | 0.6 | 43.3 | 5.9 |
| 0 7 −3 | 1.3776 | 68.00 | 2 | 244.0 | 1.5 | 47.3 | 7.0 |
| 1 0 −13 | 1.3664 | 68.63 | 2 | 195.6 | 1.0 | 37.4 | 4.3 |
| 2 3 −9 | 1.3656 | 68.68 | 2 | 310.9 | 2.4 | 56.8 | 9.9 |
| 1 2 12 | 1.3513 | 69.51 | 2 | 151.2 | 0.6 | 42.4 | 5.4 |
| 2 −3 9 | 1.3463 | 69.80 | 2 | 281.5 | 1.9 | 56.0 | 9.4 |

### Limits

As a test, six supercells were drawn from the harmonic phonons' own distribution of displacements, with zero-point motion. This is the rms force that the harmonic constants miss in them, as a share of the whole, at the first of 100, 300 and 600 K where it passes 40%. A large share need not shift an element's mean frequency much.

| T (K) | All atoms of S40 | F | Mn | As | Te |
| --- | --- | --- | --- | --- | --- |
| 300 | 45% | 34% | 38% | 53% | 48% |

Texture, absorption, anomalous scattering and diffuse scattering are left out. The peaks' angles have no error bar, since the learned potential's relaxed structure is too far from DFT's for their lines to be compared. The neutron pattern is the nuclei's alone, with no magnetic lines. For these phonons DFT's structure of S40 was relaxed afresh in the learned potential, which changed it by −1.3% in volume and up to 0.45 Å in an atom's place. Only the thermal motion and expansion come from the result, which can differ from the search's structure too. With the force constants interpolated between the supercell's own wave vectors, S40 has imaginary modes down to 0.17i THz, which are left out of any sum that meets them. At q = (1/8, 0, −3/8) in the conventional cell's reciprocal axes, interpolation gives 0.12i THz, and a supercell that holds that wave vector gives 0.31 THz. So that mode is an artefact of the interpolation. In S40 45% of the rms force at 300 K isn't harmonic, so its values at that temperature and above are rough. No separate long-range electric term is added to the phonons, so the splitting of longitudinal from transverse optical modes is missing at Γ and rough near it. Fluorescence from Mn would raise the background at this wavelength (copper Kα₁).

## Local structure and the atoms' vibrations of polymorph S40

The phonons here are calculated in the learned interatomic potential that was used for the structure search.

Total scattering and X-ray absorption fine structure see distances between atoms, blurred by vibration. Neighbours tend to move together, so the blur is less than their separate motions would give. For two atoms joined by the unit vector d, the mean square relative displacement is σ² = d·U₁·d + d·U₂·d − 2⟨(d·u₁)(d·u₂)⟩, where U is an atom's own mean square displacement and the last term is summed over all the phonons with their phases.

### Polymorph S40

The phonons are the learned potential's, from a supercell of 224 atoms and a mesh of 18×8×4 wave vectors. Distances are those of its static structure, with no thermal expansion.

#### Near contacts

Each row is a set of contacts that symmetry makes equal, in the first shell of its two elements. Two elements are listed if their shortest distance is within 1.25 times the larger of their nearest-neighbour distances. A shell ends at the widest gap in their distances that begins within 1.35 times the shortest. σ² is in Å². The last column is the share of the two atoms' separate motion at 300 K that their moving together removes.

| Pair | Length (Å) | In the primitive cell | σ² at 20 K | σ² at 100 K | σ² at 200 K | σ² at 300 K | σ² at 450 K | σ² at 600 K | Correlation |
| --- | --- | --- | --- | --- | --- | --- | --- | --- | --- |
| F–F | 2.569 | 1 | 0.0052 | 0.0060 | 0.0078 | 0.0102 | 0.0143 | 0.0185 | 61% |
| F–F | 2.582 | 1 | 0.0052 | 0.0057 | 0.0072 | 0.0092 | 0.0128 | 0.0165 | 65% |
| F–F | 2.606 | 1 | 0.0054 | 0.0060 | 0.0077 | 0.0100 | 0.0139 | 0.0180 | 62% |
| F–F | 2.625 | 1 | 0.0055 | 0.0061 | 0.0079 | 0.0103 | 0.0144 | 0.0186 | 63% |
| Mn–F | 2.105 | 1 | 0.0037 | 0.0040 | 0.0051 | 0.0066 | 0.0092 | 0.0119 | 70% |
| Mn–F | 2.108 | 1 | 0.0038 | 0.0042 | 0.0054 | 0.0071 | 0.0098 | 0.0128 | 69% |
| Mn–F | 2.113 | 1 | 0.0039 | 0.0041 | 0.0052 | 0.0068 | 0.0094 | 0.0122 | 76% |
| Mn–F | 2.118 | 1 | 0.0039 | 0.0042 | 0.0054 | 0.0071 | 0.0099 | 0.0128 | 70% |
| Mn–F | 2.127 | 1 | 0.0040 | 0.0044 | 0.0058 | 0.0076 | 0.0106 | 0.0138 | 67% |
| Mn–F | 2.129 | 1 | 0.0042 | 0.0046 | 0.0061 | 0.0080 | 0.0113 | 0.0147 | 78% |
| Mn–F | 2.132 | 1 | 0.0041 | 0.0045 | 0.0060 | 0.0080 | 0.0112 | 0.0146 | 68% |
| Mn–F | 2.133 | 1 | 0.0039 | 0.0044 | 0.0057 | 0.0076 | 0.0106 | 0.0138 | 67% |
| Mn–F | 2.138 | 1 | 0.0040 | 0.0045 | 0.0060 | 0.0079 | 0.0111 | 0.0145 | 68% |
| Mn–F | 2.144 | 1 | 0.0041 | 0.0046 | 0.0061 | 0.0081 | 0.0114 | 0.0148 | 67% |
| Mn–F | 2.166 | 1 | 0.0046 | 0.0051 | 0.0070 | 0.0093 | 0.0133 | 0.0173 | 72% |
| Mn–F | 2.192 | 1 | 0.0052 | 0.0059 | 0.0084 | 0.0115 | 0.0165 | 0.0216 | 65% |
| Te–F | 3.147 | 1 | 0.0044 | 0.0060 | 0.0093 | 0.0130 | 0.0189 | 0.0249 | 52% |
| Te–F | 3.186 | 1 | 0.0050 | 0.0074 | 0.0120 | 0.0171 | 0.0250 | 0.0330 | 45% |
| Te–F | 3.231 | 1 | 0.0049 | 0.0072 | 0.0115 | 0.0164 | 0.0239 | 0.0316 | 50% |
| Te–F | 3.300 | 1 | 0.0052 | 0.0075 | 0.0120 | 0.0171 | 0.0250 | 0.0330 | 42% |
| Te–F | 3.372 | 1 | 0.0061 | 0.0088 | 0.0146 | 0.0209 | 0.0307 | 0.0406 | 51% |
| Te–F | 3.444 | 1 | 0.0063 | 0.0092 | 0.0152 | 0.0219 | 0.0321 | 0.0425 | 42% |
| Te–F | 3.484 | 1 | 0.0063 | 0.0094 | 0.0156 | 0.0225 | 0.0330 | 0.0437 | 48% |
| Te–F | 3.501 | 1 | 0.0061 | 0.0088 | 0.0145 | 0.0209 | 0.0306 | 0.0405 | 47% |
| Te–F | 3.504 | 1 | 0.0064 | 0.0093 | 0.0155 | 0.0223 | 0.0328 | 0.0435 | 47% |
| Te–F | 3.510 | 1 | 0.0065 | 0.0100 | 0.0168 | 0.0243 | 0.0358 | 0.0474 | 37% |
| Te–F | 3.523 | 1 | 0.0063 | 0.0093 | 0.0156 | 0.0224 | 0.0330 | 0.0436 | 44% |
| Te–F | 3.524 | 1 | 0.0065 | 0.0100 | 0.0168 | 0.0243 | 0.0357 | 0.0473 | 44% |
| Te–F | 3.527 | 1 | 0.0064 | 0.0093 | 0.0155 | 0.0223 | 0.0328 | 0.0434 | 46% |
| Te–F | 3.535 | 1 | 0.0064 | 0.0096 | 0.0162 | 0.0233 | 0.0343 | 0.0455 | 42% |
| Te–F | 3.584 | 1 | 0.0071 | 0.0110 | 0.0187 | 0.0271 | 0.0399 | 0.0529 | 39% |
| Te–F | 3.585 | 1 | 0.0067 | 0.0102 | 0.0172 | 0.0249 | 0.0367 | 0.0486 | 38% |
| Te–F | 3.591 | 1 | 0.0065 | 0.0099 | 0.0167 | 0.0241 | 0.0355 | 0.0470 | 43% |
| Te–F | 3.599 | 1 | 0.0064 | 0.0095 | 0.0158 | 0.0228 | 0.0335 | 0.0444 | 45% |
| Te–F | 3.608 | 1 | 0.0069 | 0.0107 | 0.0182 | 0.0264 | 0.0389 | 0.0516 | 39% |
| Te–F | 3.627 | 1 | 0.0065 | 0.0101 | 0.0170 | 0.0246 | 0.0362 | 0.0480 | 40% |
| Te–F | 3.632 | 1 | 0.0065 | 0.0098 | 0.0165 | 0.0238 | 0.0350 | 0.0464 | 42% |
| Te–F | 3.662 | 1 | 0.0066 | 0.0101 | 0.0171 | 0.0247 | 0.0364 | 0.0483 | 41% |
| Te–F | 3.670 | 1 | 0.0072 | 0.0121 | 0.0209 | 0.0304 | 0.0450 | 0.0597 | 36% |
| Te–F | 3.688 | 1 | 0.0065 | 0.0103 | 0.0176 | 0.0254 | 0.0375 | 0.0497 | 33% |
| Te–F | 3.734 | 1 | 0.0064 | 0.0101 | 0.0171 | 0.0247 | 0.0364 | 0.0482 | 38% |
| Te–F | 3.764 | 1 | 0.0066 | 0.0107 | 0.0184 | 0.0266 | 0.0392 | 0.0520 | 41% |
| Te–F | 3.779 | 1 | 0.0066 | 0.0109 | 0.0188 | 0.0272 | 0.0401 | 0.0532 | 33% |
| Te–F | 3.861 | 1 | 0.0073 | 0.0119 | 0.0207 | 0.0300 | 0.0444 | 0.0588 | 41% |
| Mn–Te | 2.841 | 1 | 0.0030 | 0.0041 | 0.0067 | 0.0096 | 0.0142 | 0.0188 | 79% |
| Mn–Te | 2.845 | 1 | 0.0029 | 0.0039 | 0.0065 | 0.0093 | 0.0136 | 0.0180 | 79% |
| Mn–Te | 2.867 | 1 | 0.0029 | 0.0041 | 0.0068 | 0.0098 | 0.0144 | 0.0191 | 60% |
| Mn–Te | 2.868 | 1 | 0.0031 | 0.0044 | 0.0075 | 0.0108 | 0.0159 | 0.0210 | 77% |
| Mn–Te | 2.889 | 1 | 0.0034 | 0.0049 | 0.0084 | 0.0122 | 0.0179 | 0.0238 | 77% |
| Mn–Te | 2.920 | 1 | 0.0032 | 0.0049 | 0.0084 | 0.0121 | 0.0179 | 0.0237 | 75% |
| Mn–Te | 2.945 | 1 | 0.0033 | 0.0050 | 0.0087 | 0.0126 | 0.0186 | 0.0246 | 67% |
| Mn–Te | 2.961 | 1 | 0.0034 | 0.0052 | 0.0090 | 0.0131 | 0.0194 | 0.0257 | 70% |
| Mn–Te | 2.965 | 1 | 0.0035 | 0.0059 | 0.0103 | 0.0151 | 0.0223 | 0.0296 | 52% |
| Mn–Te | 3.093 | 1 | 0.0040 | 0.0073 | 0.0131 | 0.0192 | 0.0285 | 0.0378 | 34% |
| Mn–Te | 3.146 | 1 | 0.0049 | 0.0111 | 0.0208 | 0.0308 | 0.0460 | 0.0612 | 13% |
| Mn–Te | 3.147 | 1 | 0.0048 | 0.0096 | 0.0177 | 0.0261 | 0.0388 | 0.0516 | 47% |
| Te–As | 2.646 | 1 | 0.0020 | 0.0024 | 0.0037 | 0.0052 | 0.0076 | 0.0100 | 89% |
| Te–As | 2.668 | 1 | 0.0024 | 0.0035 | 0.0059 | 0.0086 | 0.0126 | 0.0167 | 74% |
| Te–As | 2.674 | 1 | 0.0022 | 0.0031 | 0.0051 | 0.0072 | 0.0106 | 0.0141 | 78% |
| Te–As | 2.689 | 1 | 0.0024 | 0.0036 | 0.0061 | 0.0087 | 0.0129 | 0.0170 | 68% |
| Te–As | 2.695 | 1 | 0.0023 | 0.0031 | 0.0050 | 0.0072 | 0.0106 | 0.0140 | 76% |
| Te–As | 2.706 | 1 | 0.0021 | 0.0026 | 0.0041 | 0.0059 | 0.0086 | 0.0113 | 87% |
| Te–As | 2.708 | 1 | 0.0024 | 0.0032 | 0.0052 | 0.0074 | 0.0109 | 0.0144 | 75% |
| Te–As | 2.738 | 1 | 0.0025 | 0.0034 | 0.0057 | 0.0082 | 0.0121 | 0.0160 | 83% |
| Te–As | 2.745 | 1 | 0.0034 | 0.0071 | 0.0129 | 0.0191 | 0.0284 | 0.0377 | 85% |
| Te–As | 2.787 | 1 | 0.0037 | 0.0077 | 0.0142 | 0.0209 | 0.0312 | 0.0415 | 46% |
| Te–As | 2.798 | 1 | 0.0052 | 0.0145 | 0.0277 | 0.0412 | 0.0616 | 0.0820 | 40% |
| Te–As | 2.866 | 1 | 0.0036 | 0.0069 | 0.0126 | 0.0186 | 0.0276 | 0.0367 | 46% |
| Te–As | 2.881 | 1 | 0.0039 | 0.0080 | 0.0148 | 0.0218 | 0.0325 | 0.0432 | 39% |
| Te–As | 2.963 | 1 | 0.0078 | 0.0255 | 0.0498 | 0.0743 | 0.1112 | 0.1482 | 2% |
| Te–As | 3.047 | 1 | 0.0060 | 0.0168 | 0.0323 | 0.0481 | 0.0719 | 0.0957 | −2% |
| Te–As | 3.074 | 1 | 0.0054 | 0.0147 | 0.0281 | 0.0418 | 0.0624 | 0.0831 | 62% |
| Te–As | 3.077 | 1 | 0.0032 | 0.0054 | 0.0097 | 0.0142 | 0.0210 | 0.0279 | 51% |
| Te–As | 3.104 | 1 | 0.0036 | 0.0068 | 0.0125 | 0.0183 | 0.0273 | 0.0362 | 41% |
| Te–As | 3.126 | 1 | 0.0040 | 0.0087 | 0.0163 | 0.0240 | 0.0358 | 0.0476 | 31% |
| Te–As | 3.148 | 1 | 0.0042 | 0.0098 | 0.0185 | 0.0274 | 0.0409 | 0.0544 | 30% |
| Te–As | 3.183 | 1 | 0.0044 | 0.0098 | 0.0185 | 0.0274 | 0.0408 | 0.0543 | 45% |
| Te–As | 3.269 | 1 | 0.0058 | 0.0171 | 0.0329 | 0.0490 | 0.0733 | 0.0976 | −2% |
| Te–As | 3.442 | 1 | 0.0046 | 0.0109 | 0.0207 | 0.0306 | 0.0457 | 0.0608 | 38% |
| Te–As | 3.501 | 1 | 0.0060 | 0.0168 | 0.0323 | 0.0481 | 0.0719 | 0.0958 | 29% |
| Te–Te | 2.815 | 1 | 0.0020 | 0.0030 | 0.0051 | 0.0073 | 0.0108 | 0.0144 | 78% |
| Te–Te | 2.838 | 1 | 0.0019 | 0.0027 | 0.0045 | 0.0065 | 0.0096 | 0.0127 | 84% |
| Te–Te | 2.863 | 1 | 0.0024 | 0.0044 | 0.0080 | 0.0118 | 0.0175 | 0.0232 | 73% |
| Te–Te | 2.881 | 1 | 0.0023 | 0.0039 | 0.0068 | 0.0100 | 0.0148 | 0.0197 | 79% |
| Te–Te | 2.882 | 1 | 0.0025 | 0.0048 | 0.0087 | 0.0127 | 0.0189 | 0.0251 | 76% |
| Te–Te | 2.896 | 1 | 0.0024 | 0.0045 | 0.0080 | 0.0118 | 0.0175 | 0.0233 | 85% |
| Te–Te | 2.943 | 1 | 0.0029 | 0.0059 | 0.0110 | 0.0162 | 0.0242 | 0.0321 | 58% |
| Te–Te | 3.019 | 1 | 0.0040 | 0.0108 | 0.0207 | 0.0308 | 0.0460 | 0.0613 | 52% |
| Te–Te | 3.103 | 1 | 0.0058 | 0.0188 | 0.0367 | 0.0547 | 0.0819 | 0.1092 | 22% |
| Te–Te | 3.117 | 1 | 0.0038 | 0.0096 | 0.0183 | 0.0273 | 0.0407 | 0.0542 | 36% |
| Te–Te | 3.205 | 1 | 0.0045 | 0.0119 | 0.0229 | 0.0341 | 0.0510 | 0.0679 | 43% |
| Te–Te | 3.221 | 1 | 0.0030 | 0.0061 | 0.0113 | 0.0168 | 0.0250 | 0.0332 | 47% |
| Te–Te | 3.269 | 1 | 0.0056 | 0.0168 | 0.0326 | 0.0486 | 0.0728 | 0.0970 | 23% |
| Te–Te | 3.302 | 1 | 0.0037 | 0.0093 | 0.0177 | 0.0262 | 0.0391 | 0.0521 | 34% |
| Te–Te | 3.337 | 1 | 0.0040 | 0.0109 | 0.0208 | 0.0309 | 0.0462 | 0.0616 | 38% |
| Te–Te | 3.348 | 1 | 0.0042 | 0.0116 | 0.0222 | 0.0331 | 0.0495 | 0.0659 | 26% |
| Te–Te | 3.381 | 1 | 0.0074 | 0.0265 | 0.0521 | 0.0778 | 0.1166 | 0.1554 | −6% |
| Te–Te | 3.393 | 1 | 0.0053 | 0.0163 | 0.0317 | 0.0473 | 0.0707 | 0.0942 | 27% |
| Te–Te | 3.454 | 1 | 0.0045 | 0.0128 | 0.0247 | 0.0368 | 0.0551 | 0.0734 | 15% |
| Te–Te | 3.526 | 1 | 0.0040 | 0.0108 | 0.0207 | 0.0307 | 0.0459 | 0.0611 | 31% |
| Te–Te | 3.607 | 1 | 0.0034 | 0.0079 | 0.0149 | 0.0220 | 0.0329 | 0.0438 | 56% |
| Te–Te | 3.674 | 1 | 0.0036 | 0.0082 | 0.0155 | 0.0230 | 0.0344 | 0.0458 | 53% |
| Te–Te | 3.728 | 1 | 0.0035 | 0.0081 | 0.0153 | 0.0227 | 0.0339 | 0.0451 | 35% |
| Te–Te | 3.732 | 1 | 0.0031 | 0.0062 | 0.0116 | 0.0171 | 0.0255 | 0.0339 | 59% |
| Te–Te | 3.742 | 1 | 0.0041 | 0.0107 | 0.0206 | 0.0306 | 0.0457 | 0.0609 | 16% |

Where a shell is narrow, a measurement sees its thermal σ² and the static variance of its lengths added together. By kind, and split at any gap of over 0.2 Å, these are:

| Pair | Contacts in the primitive cell | Mean length (Å) | Static variance (Å²) | Thermal σ² at 20 K (Å²) | At 300 K | Range of lengths (Å) | Range of σ² at 300 K |
| --- | --- | --- | --- | --- | --- | --- | --- |
| F–F | 4 | 2.595 | 0.0005 | 0.0053 | 0.0099 | 2.569 to 2.625 | 0.0092 to 0.0103 |
| Mn–F | 12 | 2.134 | 0.0006 | 0.0041 | 0.0080 | 2.105 to 2.192 | 0.0066 to 0.0115 |
| Te–F | 28 | 3.542 | 0.0289 | 0.0063 | 0.0233 | 3.147 to 3.861 | 0.0130 to 0.0304 |
| Mn–Te | 12 | 2.957 | 0.0115 | 0.0035 | 0.0150 | 2.841 to 3.147 | 0.0093 to 0.0308 |
| Te–As | 24 | 2.939 | 0.0617 | 0.0039 | 0.0243 | 2.646 to 3.501 | 0.0052 to 0.0743 |
| Te–Te | 25 | 3.251 | 0.0912 | 0.0038 | 0.0275 | 2.815 to 3.742 | 0.0065 to 0.0778 |

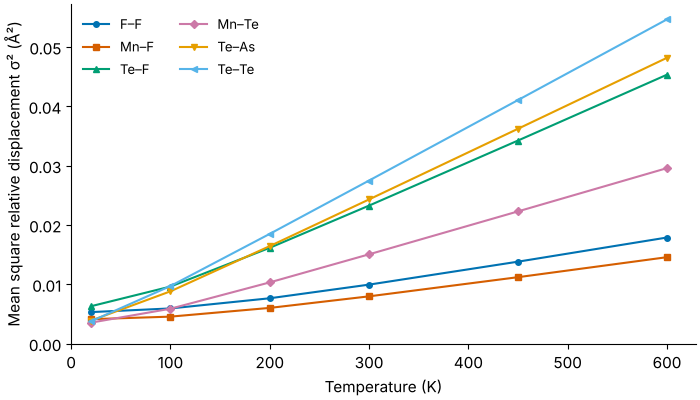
The mean σ² of each kind of near contact in S40. A stiff bond has a small value that rises slowly.

#### Pair distribution

Every pair within 13.5 Å adds a Gaussian of variance σ² at its distance. With ρᵢⱼ(r) the pairs of two elements per Å and per atom, each counted from both of its atoms, ρ the atoms per Å³ and w an element's weight, G(r) = Σ wᵢ·wⱼ·ρᵢⱼ(r)/(⟨w⟩²·r) − 4πr·ρ. Here ρ = 1/26.032. For X-rays w is taken as the atomic number, and for neutrons it is the natural element's scattering length in pymatgen's table. That length is negative for Mn, whose pairs with the other elements give negative peaks. At 300 K, in 1/Å²:

| r (Å) | X-rays | neutrons |
| --- | --- | --- |
| 1.20 | −0.58 | −0.58 |
| 1.30 | −0.63 | −0.63 |
| 1.40 | −0.68 | −0.68 |
| 1.50 | −0.72 | −0.72 |
| 1.60 | −0.77 | −0.77 |
| 1.70 | −0.82 | −0.82 |
| 1.80 | −0.87 | −0.87 |
| 1.90 | −0.91 | −0.99 |
| 2.00 | −0.87 | −1.63 |
| 2.10 | −0.77 | −2.76 |
| 2.20 | −0.88 | −2.35 |
| 2.30 | −1.06 | −1.41 |
| 2.40 | −1.12 | −1.03 |
| 2.50 | −1.00 | −0.44 |
| 2.60 | −0.31 | 0.86 |
| 2.70 | 0.64 | 1.55 |
| 2.80 | 1.20 | 0.72 |
| 2.90 | 1.20 | 0.00 |
| 3.00 | 0.63 | −0.08 |
| 3.10 | 0.25 | 0.22 |
| 3.20 | 0.09 | 0.46 |
| 3.30 | −0.03 | 0.60 |
| 3.40 | −0.15 | 0.77 |
| 3.50 | −0.32 | 0.81 |
| 3.60 | −0.42 | 0.69 |
| 3.70 | −0.39 | 0.52 |
| 3.80 | −0.07 | 0.58 |
| 3.90 | 0.71 | 1.20 |
| 4.00 | 1.61 | 2.09 |
| 4.10 | 1.90 | 2.20 |
| 4.20 | 1.39 | 1.08 |
| 4.30 | 0.71 | −0.29 |
| 4.40 | 0.30 | −1.13 |
| 4.50 | 0.11 | −1.52 |
| 4.60 | −0.05 | −1.63 |
| 4.70 | −0.24 | −1.40 |
| 4.80 | −0.39 | −1.04 |
| 4.90 | −0.45 | −0.84 |
| 5.00 | −0.45 | −0.80 |
| 5.10 | −0.47 | −0.79 |
| 5.20 | −0.55 | −0.67 |
| 5.30 | −0.68 | −0.40 |
| 5.40 | −0.82 | −0.08 |
| 5.50 | −0.89 | 0.19 |
| 5.60 | −0.78 | 0.44 |
| 5.70 | −0.49 | 0.67 |
| 5.80 | −0.31 | 0.72 |
| 5.90 | −0.33 | 0.55 |
| 6.00 | −0.35 | 0.30 |
| 6.10 | −0.36 | −0.02 |
| 6.20 | −0.39 | −0.22 |
| 6.30 | −0.39 | −0.19 |
| 6.40 | −0.27 | −0.18 |
| 6.50 | 0.00 | −0.17 |
| 6.60 | 0.41 | 0.00 |
| 6.70 | 0.84 | 0.28 |
| 6.80 | 1.21 | 0.54 |
| 6.90 | 1.49 | 0.76 |
| 7.00 | 1.64 | 0.91 |
| 7.10 | 1.57 | 0.79 |
| 7.20 | 1.26 | 0.39 |
| 7.30 | 0.82 | −0.14 |
| 7.40 | 0.38 | −0.58 |
| 7.50 | 0.01 | −0.86 |
| 7.60 | −0.23 | −0.96 |
| 7.70 | −0.35 | −0.86 |
| 7.80 | −0.37 | −0.52 |
| 7.90 | −0.34 | 0.02 |
| 8.00 | −0.35 | 0.63 |

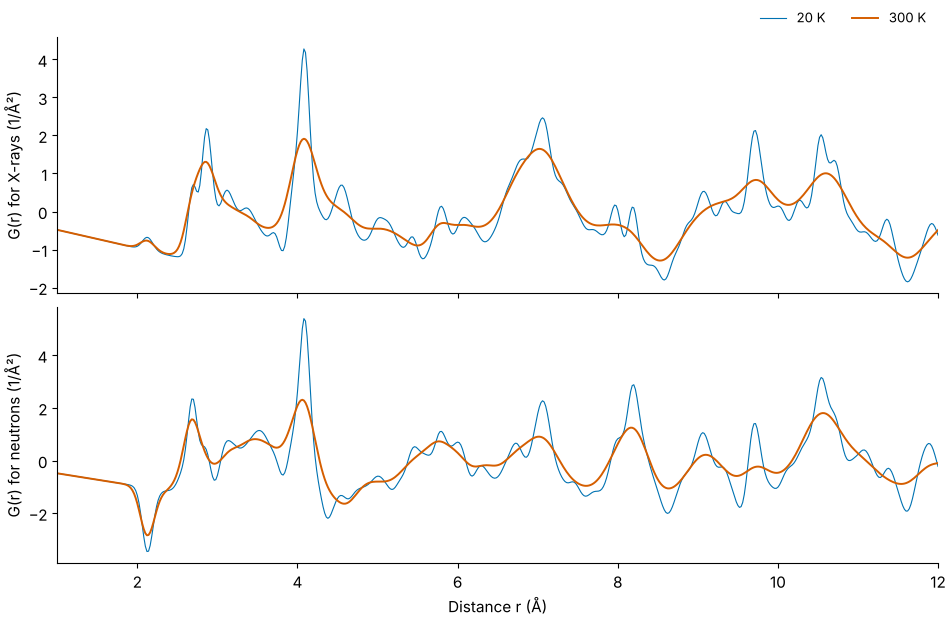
The reduced pair distribution function of S40 at 20 and 300 K, weighted for X-rays and for neutrons. The peaks' widths come from harmonic vibration alone, with no instrument's blur.

#### Kinetic energies and isotopes

An atom's kinetic energy K is half of its share of every mode's energy, and its mean force constant is its mass times its mean square angular frequency. K exceeds the classical 3kT/2 by an amount that, when hot, goes as the force constant over the mass, so among one element's sites the stiffest draws the heavy isotopes most. Modes too soft to count elsewhere are given their classical energy here. For a nominal isotope one unit heavier than the element's mean mass m, whether or not it has one, ln β = (K/kT − 3/2)/(m + 1), to first order in the mass. For the first site below at 300 K that is (44.229/25.852 − 1.5)/(19.00 + 1) = 10.54×10⁻³. Between two phases at equilibrium the difference of their 1000 ln β is the vibrational part of the fractionation, per thousand. In the heaviest elements the nucleus's size matters more.

| Element | Atoms | Nearest neighbour (Å) | K at 20 K (meV) | K at 300 K | K at 600 K | Force constant (N/m) | 1000 ln β at 300 K | At 600 K |
| --- | --- | --- | --- | --- | --- | --- | --- | --- |
| F | 1 | 2.108 | 23.828 | 44.229 | 80.368 | 86 | 10.54 | 2.72 |
| F | 1 | 2.118 | 23.986 | 44.315 | 80.413 | 87 | 10.71 | 2.76 |
| F | 1 | 2.105 | 23.191 | 43.995 | 80.247 | 82 | 10.09 | 2.60 |
| F | 1 | 2.113 | 24.280 | 44.396 | 80.453 | 88 | 10.87 | 2.80 |
| Mn | 1 | 2.108 | 14.686 | 40.983 | 78.676 | 98 | 1.52 | 0.39 |
| Mn | 1 | 2.118 | 14.729 | 40.949 | 78.657 | 96 | 1.50 | 0.38 |
| Mn | 1 | 2.105 | 14.789 | 41.066 | 78.720 | 102 | 1.58 | 0.40 |
| Mn | 1 | 2.132 | 14.170 | 40.781 | 78.570 | 89 | 1.38 | 0.35 |
| As | 1 | 2.708 | 11.411 | 40.059 | 78.201 | 77 | 0.65 | 0.16 |
| As | 1 | 2.674 | 11.871 | 40.178 | 78.261 | 84 | 0.71 | 0.18 |
| As | 1 | 2.668 | 11.522 | 40.115 | 78.230 | 80 | 0.68 | 0.17 |
| As | 1 | 2.646 | 11.996 | 40.219 | 78.282 | 87 | 0.73 | 0.19 |
| Te | 1 | 2.745 | 8.476 | 39.481 | 77.909 | 72 | 0.21 | 0.05 |
| Te | 1 | 2.838 | 8.757 | 39.570 | 77.954 | 81 | 0.24 | 0.06 |
| Te | 1 | 2.708 | 8.916 | 39.568 | 77.953 | 80 | 0.24 | 0.06 |
| Te | 1 | 2.863 | 7.767 | 39.353 | 77.845 | 58 | 0.17 | 0.04 |
| Te | 1 | 2.863 | 7.898 | 39.410 | 77.874 | 64 | 0.19 | 0.05 |
| Te | 1 | 2.695 | 8.701 | 39.550 | 77.944 | 79 | 0.23 | 0.06 |
| Te | 1 | 2.689 | 8.570 | 39.511 | 77.924 | 75 | 0.22 | 0.06 |
| Te | 1 | 2.838 | 8.286 | 39.479 | 77.908 | 71 | 0.21 | 0.05 |
| Te | 1 | 2.646 | 8.888 | 39.584 | 77.961 | 82 | 0.24 | 0.06 |
| Te | 1 | 2.882 | 8.161 | 39.452 | 77.895 | 69 | 0.20 | 0.05 |
| Te | 1 | 2.668 | 8.711 | 39.540 | 77.939 | 78 | 0.23 | 0.06 |
| Te | 1 | 2.706 | 8.890 | 39.579 | 77.959 | 82 | 0.24 | 0.06 |
| Te | 1 | 2.815 | 8.380 | 39.486 | 77.912 | 72 | 0.21 | 0.05 |
| Te | 1 | 2.674 | 7.890 | 39.433 | 77.886 | 67 | 0.20 | 0.05 |
| Te | 1 | 2.787 | 8.879 | 39.546 | 77.942 | 78 | 0.23 | 0.06 |
| Te | 1 | 2.882 | 7.782 | 39.377 | 77.857 | 61 | 0.18 | 0.05 |

### Limits

As a test, six supercells were drawn from the harmonic phonons' own distribution of displacements, with zero-point motion. This is the rms force that the harmonic constants miss in them, as a share of the whole, at the first of 100, 300 and 600 K where it passes 40%. A large share need not shift an element's mean frequency much.

| T (K) | All atoms of S40 | F | Mn | As | Te |
| --- | --- | --- | --- | --- | --- |
| 300 | 45% | 34% | 38% | 53% | 48% |

The motion is harmonic, so the peaks are symmetric. These values have no error bar of their own. For these phonons DFT's structure of S40 was relaxed afresh in the learned potential, which changed it by −1.3% in volume and up to 0.45 Å in an atom's place. The phonons are those of the result, which can differ from the search's structure too. With the force constants interpolated between the supercell's own wave vectors, S40 has imaginary modes down to 0.17i THz, which are left out of any sum that meets them. At q = (1/8, 0, −3/8) in the conventional cell's reciprocal axes, interpolation gives 0.12i THz, and a supercell that holds that wave vector gives 0.31 THz. So that mode is an artefact of the interpolation. The potential has no spins, so magnetic order, its heat capacity and its coupling to the lattice are left out. In S40 45% of the rms force at 300 K isn't harmonic, so its values at that temperature and above are rough. No separate long-range electric term is added to the phonons, so the splitting of longitudinal from transverse optical modes is missing at Γ and rough near it. The Te–Te shell has no clear end, as the next distance after 3.742 Å is 3.887 Å. A shell ends at the widest gap in its distances that begins within 1.35 times the shortest. For loose contacts a small change of structure can move that end far, so their counts and means can't be compared between polymorphs. The F–F contacts stop at 2.625 Å, and the next is at 4.095 Å. The Te–F contacts stop at 3.861 Å, and the next is at 4.153 Å.
